# Simulated properties of Fr3Pd5, polymorph S57

Fr3Pd5 is treated as an alloy, with no charges. A structure search gave the polymorphs and their orderings their names. “The learned potential” is the interatomic potential of that search. PET-MAD and PET-OMat are open learned potentials, and are named wherever they're used. These logs supplement a report on the compound, whose other calculations supply the inputs that aren't derived here.

S57, an ordered state, as partly relaxed in r²SCAN+rVV10 with no U, in fractional coordinates:
P1; a 5.231, b 9.483, c 11.534, α 87.4, β 82.5, γ 89.8
Fr 0.105 0.216 0.874
Fr 0.320 0.800 0.521
Fr 0.613 0.805 0.857
Fr 0.432 0.218 0.207
Fr 0.939 0.802 0.192
Fr 0.816 0.215 0.535
Pd 0.534 0.484 0.777
Pd 0.132 0.506 0.377
Pd 0.731 0.491 0.979
Pd 0.935 0.474 0.179
Pd 0.327 0.473 0.579
Pd 0.827 0.541 0.577
Pd 0.435 0.547 0.176
Pd 0.231 0.529 0.978
Pd 0.035 0.536 0.775
Pd 0.631 0.512 0.377
Fr has 10 to 12 neighbours at 3.12–5.04 Å (uncounted ones from 4.00); Pd has 8 to 10 neighbours at 2.61–3.91 Å (uncounted ones from 4.00).

A calculation below may use another cell or other axes, or relax the structure again.

## Charges and bonding of Fr3Pd5 in polymorph S57

It is one ordered structure, in space group P1.

Bader's analysis divides space at the surfaces across which the electron density has no gradient, so that each nucleus has a basin. The basins were found in the density of all electrons, rebuilt from the projector-augmented waves, with the weights of Yu and Trinkle in critic2. The smooth valence density was then added up in them, since a grid can't resolve the cusps at the nuclei.

The cell has 16 atoms, and these vectors in Å, which fix the axes x, y and z and all fractional coordinates: a₁ = (5.2273, 0.1831, 0.0334); a₂ = (-0.3002, 9.4776, -0.0599); a₃ = (-1.5597, -0.4954, 11.4171). The density is that of r²SCAN+rVV10 in VASP at 600 eV, on a 7×4×3 mesh of k-points, and is tabulated on a grid of 80×144×180 points.

```
       N       E                     dE             d eps       ncg     rms          rms(c)
DAV:   1    -0.582209417049E+03   -0.58221E+03   -0.52220E+00 16784   0.186E+01    0.474E+00
DAV:   2    -0.582735316534E+03   -0.52590E+00   -0.86873E+00 19232   0.287E+01    0.782E+00
DAV:   3    -0.581832520478E+03    0.90280E+00   -0.26910E+00 17696   0.165E+01    0.264E+00
DAV:   4    -0.581874436324E+03   -0.41916E-01   -0.72131E-01 19856   0.608E+00    0.169E+00
DAV:   5    -0.581871536971E+03    0.28994E-02   -0.10892E-01 17968   0.289E+00    0.838E-01
DAV:   6    -0.581874193158E+03   -0.26562E-02   -0.59022E-02 18464   0.290E+00    0.693E-01
DAV:   7    -0.581869421029E+03    0.47721E-02   -0.26962E-02 18912   0.195E+00    0.327E-01
DAV:   8    -0.581869982471E+03   -0.56144E-03   -0.71384E-03 21232   0.585E-01    0.171E-01
DAV:   9    -0.581869947473E+03    0.34998E-04   -0.13466E-03 19712   0.427E-01    0.903E-02
DAV:  10    -0.581869968544E+03   -0.21071E-04   -0.42431E-04 19704   0.231E-01    0.538E-02
DAV:  11    -0.581869969015E+03   -0.47097E-06   -0.13964E-04 16728   0.132E-01    0.215E-02
DAV:  12    -0.581869973144E+03   -0.41297E-05   -0.26288E-05 10184   0.589E-02
   1 F= -.58186997E+03 E0= -.58184905E+03  d E =-.418446E-01
```

This is critic2's table, with the atoms in order of atomic number. Volumes are in bohr³, each of 0.14818 Å³. The last column has the valence electrons in each basin, and the columns cp, ncp and mult, which label the sites, aren't used. Nor are Pop and Lap, the sums of the whole density and its Laplacian, which the cusps spoil.

```
* Integrated atomic properties
# Integrable properties 1 to 4
# Id   cp   ncp   Name  Z   mult     Volume            Pop             Lap          electrons
  1    1    1      Pd   46  --   1.57200090E+02  4.51778740E+01  1.29147901E+00  1.83450182E+01
  2    2    2      Pd   46  --   1.50559559E+02  4.48974152E+01 -2.29197609E-01  1.83479733E+01
  3    3    3      Pd   46  --   1.53628685E+02  4.46291438E+01 -2.18764961E-01  1.83439961E+01
  4    4    4      Pd   46  --   1.53716635E+02  4.67315520E+01  1.42908316E+00  1.83454170E+01
  5    5    5      Pd   46  --   1.55966889E+02  4.61765111E+01 -5.99685573E-01  1.83454772E+01
  6    6    6      Pd   46  --   1.55486086E+02  5.13676377E+01  3.28891608E+00  1.83448009E+01
  7    7    7      Pd   46  --   1.53985556E+02  4.48971739E+01 -4.40309895E-01  1.83455131E+01
  8    8    8      Pd   46  --   1.54986859E+02  4.48112191E+01  1.74457957E-01  1.83462503E+01
  9    9    9      Pd   46  --   1.55812270E+02  4.47368558E+01 -8.88878831E-01  1.83439674E+01
  10   10   10     Pd   46  --   1.50504752E+02  4.47283542E+01 -8.96291399E-01  1.83470847E+01
  11   11   11     Fr   87  --   3.81644207E+02  8.11548079E+01 -1.21955115E+00  8.42450474E+00
  12   12   12     Fr   87  --   3.78780532E+02  8.17690855E+01  5.79513682E-01  8.42339956E+00
  13   13   13     Fr   87  --   3.82772022E+02  9.35929033E+01 -1.87053201E+00  8.42477815E+00
  14   14   14     Fr   87  --   3.78131897E+02  7.98209084E+01 -2.76347354E-01  8.42338860E+00
  15   15   15     Fr   87  --   3.79416851E+02  8.03478022E+01 -5.99462570E-01  8.42402981E+00
  16   16   16     Fr   87  --   3.81161917E+02  8.52299117E+01  4.75571465E-01  8.42439993E+00
------------------------------------------------------------------------------------------------
  Sum                            3.82375481E+03  9.60069155E+02 -1.65429337E-11  2.33999999E+02
```

critic2 took 11.7 s, reading the grids included, with 16 threads (AMD EPYC).

The basins hold 234.000 of the cell's 234 valence electrons, and fill 566.62 of its 566.62 Å³. An atom's charge is the valence count that the calculation gives it, less the electrons N in its basin. Its radius is that of a sphere of the basin's volume.

| Site | Atoms | Fractional position | Valence | N | Charge (e) | Volume (Å³) | Radius (Å) |
| --- | --- | --- | --- | --- | --- | --- | --- |
| Fr1 | 1 | 0.895 0.784 0.874 | 9 | 8.425 | +0.575 | 56.55 | 2.38 |
| Fr2 | 1 | 0.680 0.200 0.521 | 9 | 8.423 | +0.577 | 56.13 | 2.38 |
| Fr3 | 1 | 0.387 0.195 0.857 | 9 | 8.425 | +0.575 | 56.72 | 2.38 |
| Fr4 | 1 | 0.568 0.782 0.207 | 9 | 8.423 | +0.577 | 56.03 | 2.37 |
| Fr5 | 1 | 0.061 0.198 0.192 | 9 | 8.424 | +0.576 | 56.22 | 2.38 |
| Fr6 | 1 | 0.184 0.785 0.535 | 9 | 8.424 | +0.576 | 56.48 | 2.38 |
| Pd1 | 1 | 0.466 0.516 0.777 | 18 | 18.345 | -0.345 | 23.29 | 1.77 |
| Pd2 | 1 | 0.868 0.494 0.377 | 18 | 18.348 | -0.348 | 22.31 | 1.75 |
| Pd3 | 1 | 0.269 0.509 0.979 | 18 | 18.344 | -0.344 | 22.77 | 1.76 |
| Pd4 | 1 | 0.065 0.526 0.179 | 18 | 18.345 | -0.345 | 22.78 | 1.76 |
| Pd5 | 1 | 0.673 0.527 0.579 | 18 | 18.346 | -0.346 | 23.11 | 1.77 |
| Pd6 | 1 | 0.173 0.459 0.577 | 18 | 18.345 | -0.345 | 23.04 | 1.77 |
| Pd7 | 1 | 0.565 0.453 0.176 | 18 | 18.346 | -0.346 | 22.82 | 1.76 |
| Pd8 | 1 | 0.769 0.471 0.978 | 18 | 18.346 | -0.346 | 22.97 | 1.76 |
| Pd9 | 1 | 0.965 0.464 0.775 | 18 | 18.344 | -0.344 | 23.09 | 1.77 |
| Pd10 | 1 | 0.369 0.488 0.377 | 18 | 18.347 | -0.347 | 22.30 | 1.75 |

For an error bar the charges were found again in r²SCAN with lighter settings: 500 eV, a 5×3×2 mesh, a grid of 64×120×144 points and no rVV10.

```
* Integrated atomic properties
# Integrable properties 1 to 4
# Id   cp   ncp   Name  Z   mult     Volume            Pop             Lap          electrons
  1    1    1      Pd   46  --   1.56848113E+02  5.44276084E+01 -4.41908449E+00  1.83465234E+01
  2    2    2      Pd   46  --   1.50217531E+02  4.41136294E+01 -1.17770198E+00  1.83469884E+01
  3    3    3      Pd   46  --   1.53282974E+02  5.24956212E+01 -3.48347244E+00  1.83443618E+01
  4    4    4      Pd   46  --   1.53444051E+02  4.53689263E+01 -1.18243127E+00  1.83490213E+01
  5    5    5      Pd   46  --   1.55717067E+02  4.47087787E+01 -4.28292834E+00  1.83486089E+01
  6    6    6      Pd   46  --   1.55203891E+02  1.30740133E+02 -1.16524931E+01  1.83478323E+01
  7    7    7      Pd   46  --   1.53729601E+02  4.45963090E+01  7.55352176E-01  1.83491018E+01
  8    8    8      Pd   46  --   1.54642321E+02  4.45805086E+01  2.21340839E+00  1.83467776E+01
  9    9    9      Pd   46  --   1.55489632E+02  4.42998662E+01  1.26488116E+01  1.83454856E+01
  10   10   10     Pd   46  --   1.50157247E+02  4.39732560E+01  1.93717702E+01  1.83459532E+01
  11   11   11     Fr   87  --   3.82137778E+02  8.83967434E+01  3.84403301E-01  8.42153406E+00
  12   12   12     Fr   87  --   3.79289979E+02  8.09783663E+01 -1.17313236E-01  8.42101238E+00
  13   13   13     Fr   87  --   3.83290611E+02  7.93494577E+01 -7.52609337E-01  8.42181484E+00
  14   14   14     Fr   87  --   3.78672523E+02  8.06113432E+01 -2.05819021E+00  8.42122442E+00
  15   15   15     Fr   87  --   3.79983789E+02  8.65976453E+01 -9.11917362E-01  8.42194594E+00
  16   16   16     Fr   87  --   3.81647698E+02  9.60736953E+01 -5.33560394E+00  8.42181871E+00
------------------------------------------------------------------------------------------------
  Sum                            3.82375481E+03  1.06131189E+03 -1.80921944E-12  2.34000005E+02
```

critic2 took 3.2 s, reading the grids included, with 16 threads (Intel(R) Xeon(R) Processor @ 2.80GHz).

The error bar is the size of the change in each element's mean. It covers the settings, but neither the functional nor the choice of how to divide space.

| Element | First run (e) | Lighter settings (e) | ± |
| --- | --- | --- | --- |
| Fr | +0.576 | +0.578 | 0.003 |
| Pd | -0.346 | -0.347 | 0.002 |

Hirshfeld's rule divides space otherwise. It shares the density at each point among the atoms in proportion to their free, neutral densities, and usually gives smaller charges. Here it was applied to the smooth valence density of the first run.

```
* Integrated atomic properties
# Integrable properties 1 to 4
# Id   cp   ncp   Name  Z   mult     Volume            Pop             Lap          electrons
  1    1    1      Pd   46  --   1.32407950E+02  4.49018158E+01 -6.63825295E-01  1.80682712E+01
  2    2    2      Pd   46  --   1.29585848E+02  4.46212291E+01 -6.68451902E-01  1.80714929E+01
  3    3    3      Pd   46  --   1.31080238E+02  4.43555351E+01 -6.67051701E-01  1.80697773E+01
  4    4    4      Pd   46  --   1.30101365E+02  4.64537036E+01 -7.01349857E-01  1.80662747E+01
  5    5    5      Pd   46  --   1.31545095E+02  4.58991583E+01 -6.89093213E-01  1.80670276E+01
  6    6    6      Pd   46  --   1.31223468E+02  5.10907569E+01 -6.98077431E-01  1.80668605E+01
  7    7    7      Pd   46  --   1.30260043E+02  4.46193287E+01 -6.98571721E-01  1.80663725E+01
  8    8    8      Pd   46  --   1.31526790E+02  4.45351241E+01 -6.63640415E-01  1.80696331E+01
  9    9    9      Pd   46  --   1.31976357E+02  4.44623781E+01 -6.69165180E-01  1.80686973E+01
  10   10   10     Pd   46  --   1.29607275E+02  4.44529738E+01 -6.68347854E-01  1.80713988E+01
  11   11   11     Fr   87  --   4.21149715E+02  8.16143970E+01  1.12726546E+00  8.88547396E+00
  12   12   12     Fr   87  --   4.17525504E+02  8.22319008E+01  1.14157054E+00  8.88752115E+00
  13   13   13     Fr   87  --   4.22084218E+02  9.40505121E+01  1.11983475E+00  8.88374139E+00
  14   14   14     Fr   87  --   4.16385291E+02  8.02823373E+01  1.13548358E+00  8.88611327E+00
  15   15   15     Fr   87  --   4.17578815E+02  8.08084061E+01  1.13307053E+00  8.88594695E+00
  16   16   16     Fr   87  --   4.19716836E+02  8.56895986E+01  1.13034971E+00  8.88539623E+00
------------------------------------------------------------------------------------------------
  Sum                            3.82375481E+03  9.60069155E+02 -7.36555261E-10  2.33999999E+02
```

critic2 took 18.7 s, reading the grids included, with 16 threads (AMD EPYC).

| Element | Valence | Mean N | Hirshfeld charge (e) | Bader charge (e) |
| --- | --- | --- | --- | --- |
| Fr | 9 | 8.886 | +0.114 | +0.576 |
| Pd | 18 | 18.069 | -0.069 | -0.346 |

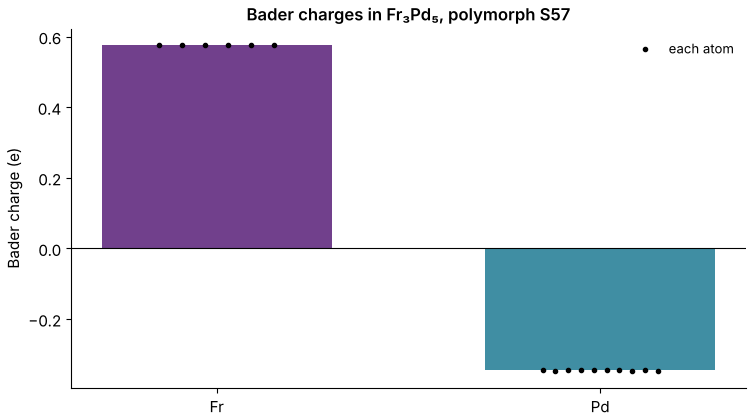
The Bader charge of each atom (dots) and each element's mean (bars).

Neighbours are pairs with no third atom in the sphere that they span, and within 1.2 times either atom's nearest distance, with each distance scaled by the two covalent radii. A contact with under a fifth of the density of the densest one between the same elements is left out, as is one whose line dips twice. Along each pair's straight line the density of all electrons was interpolated, and its least value found. That lies close to the bond critical point of an unbent bond. It is low where closed shells touch, and higher where electrons are shared. Its place divides the distance into two radii.

| Pair | Distance (Å) | In the cell | Least density (e/Å³) | First radius (Å) | Second radius (Å) |
| --- | --- | --- | --- | --- | --- |
| Pd10–Pd2 | 2.612 | 1 | 0.377 | 1.31 | 1.31 |
| Pd10–Pd2 | 2.620 | 1 | 0.372 | 1.31 | 1.31 |
| Pd3–Pd8 | 2.639 | 1 | 0.364 | 1.32 | 1.32 |
| Pd1–Pd6 | 2.640 | 1 | 0.365 | 1.32 | 1.32 |
| Pd3–Pd8 | 2.642 | 1 | 0.362 | 1.32 | 1.32 |
| Pd4–Pd8 | 2.646 | 1 | 0.361 | 1.32 | 1.32 |
| Pd3–Pd7 | 2.647 | 1 | 0.361 | 1.32 | 1.32 |
| Pd10–Pd4 | 2.649 | 1 | 0.361 | 1.32 | 1.32 |
| Pd2–Pd7 | 2.650 | 1 | 0.360 | 1.32 | 1.32 |
| Pd5–Pd9 | 2.650 | 1 | 0.359 | 1.32 | 1.32 |
| Pd3–Pd4 | 2.654 | 1 | 0.353 | 1.33 | 1.33 |
| Pd7–Pd8 | 2.656 | 1 | 0.352 | 1.33 | 1.33 |
| Pd2–Pd6 | 2.657 | 1 | 0.357 | 1.33 | 1.33 |
| Pd6–Pd9 | 2.657 | 1 | 0.350 | 1.33 | 1.33 |
| Pd1–Pd5 | 2.660 | 1 | 0.349 | 1.33 | 1.33 |
| Pd10–Pd5 | 2.660 | 1 | 0.355 | 1.33 | 1.33 |
| Pd1–Pd9 | 2.661 | 1 | 0.353 | 1.33 | 1.33 |
| Pd2–Pd4 | 2.662 | 1 | 0.351 | 1.33 | 1.33 |
| Pd10–Pd7 | 2.662 | 1 | 0.350 | 1.33 | 1.33 |
| Pd1–Pd9 | 2.664 | 1 | 0.352 | 1.33 | 1.33 |
| Pd10–Pd6 | 2.668 | 1 | 0.347 | 1.33 | 1.33 |
| Pd8–Pd9 | 2.669 | 1 | 0.346 | 1.33 | 1.33 |
| Pd1–Pd3 | 2.670 | 1 | 0.345 | 1.33 | 1.33 |
| Pd2–Pd5 | 2.670 | 1 | 0.346 | 1.33 | 1.33 |
| Pd1–Pd8 | 2.679 | 1 | 0.345 | 1.34 | 1.34 |
| Pd3–Pd9 | 2.681 | 1 | 0.344 | 1.34 | 1.34 |
| Fr4–Pd7 | 3.119 | 1 | 0.185 | 1.62 | 1.50 |
| Fr5–Pd4 | 3.120 | 1 | 0.185 | 1.62 | 1.50 |
| Fr2–Pd5 | 3.145 | 1 | 0.178 | 1.64 | 1.51 |
| Fr6–Pd6 | 3.153 | 1 | 0.175 | 1.64 | 1.51 |
| Fr1–Pd9 | 3.234 | 1 | 0.154 | 1.65 | 1.58 |
| Fr3–Pd1 | 3.259 | 1 | 0.148 | 1.66 | 1.60 |
| Fr3–Pd3 | 3.327 | 1 | 0.133 | 1.70 | 1.63 |
| Fr1–Pd8 | 3.352 | 1 | 0.128 | 1.71 | 1.64 |
| Fr1–Pd3 | 3.424 | 1 | 0.113 | 1.75 | 1.68 |
| Fr3–Pd8 | 3.427 | 1 | 0.113 | 1.75 | 1.68 |
| Fr3–Pd9 | 3.443 | 1 | 0.110 | 1.76 | 1.69 |
| Fr1–Pd1 | 3.446 | 1 | 0.110 | 1.76 | 1.69 |
| Fr6–Pd10 | 3.484 | 1 | 0.107 | 1.78 | 1.71 |
| Fr2–Pd2 | 3.510 | 1 | 0.103 | 1.79 | 1.72 |
| Fr6–Pd2 | 3.523 | 1 | 0.100 | 1.80 | 1.73 |
| Fr5–Pd7 | 3.533 | 1 | 0.097 | 1.80 | 1.73 |
| Fr2–Pd10 | 3.535 | 1 | 0.098 | 1.80 | 1.73 |
| Fr6–Pd5 | 3.535 | 1 | 0.097 | 1.80 | 1.73 |
| Fr2–Pd6 | 3.539 | 1 | 0.096 | 1.80 | 1.73 |
| Fr4–Pd4 | 3.553 | 1 | 0.094 | 1.81 | 1.74 |
| Fr4–Pd4 | 3.583 | 1 | 0.091 | 1.83 | 1.76 |
| Fr5–Pd7 | 3.607 | 1 | 0.088 | 1.84 | 1.77 |
| Fr5–Pd10 | 3.645 | 1 | 0.086 | 1.86 | 1.79 |
| Fr4–Pd2 | 3.665 | 1 | 0.085 | 1.83 | 1.83 |
| Fr5–Pd2 | 3.666 | 1 | 0.086 | 1.83 | 1.83 |
| Fr2–Pd6 | 3.702 | 1 | 0.079 | 1.89 | 1.81 |
| Fr4–Pd10 | 3.706 | 1 | 0.082 | 1.85 | 1.85 |
| Fr6–Pd5 | 3.723 | 1 | 0.077 | 1.86 | 1.86 |
| Fr4–Pd3 | 3.786 | 1 | 0.074 | 1.89 | 1.89 |
| Fr5–Pd8 | 3.831 | 1 | 0.071 | 1.92 | 1.92 |
| Fr2–Fr3 | 4.355 | 1 | 0.026 | 2.18 | 2.18 |
| Fr1–Fr6 | 4.375 | 1 | 0.025 | 2.19 | 2.19 |
| Fr1–Fr4 | 4.401 | 1 | 0.024 | 2.20 | 2.20 |
| Fr3–Fr5 | 4.421 | 1 | 0.023 | 2.21 | 2.21 |
| Fr2–Fr5 | 4.507 | 1 | 0.022 | 2.25 | 2.25 |
| Fr4–Fr6 | 4.509 | 1 | 0.022 | 2.25 | 2.25 |

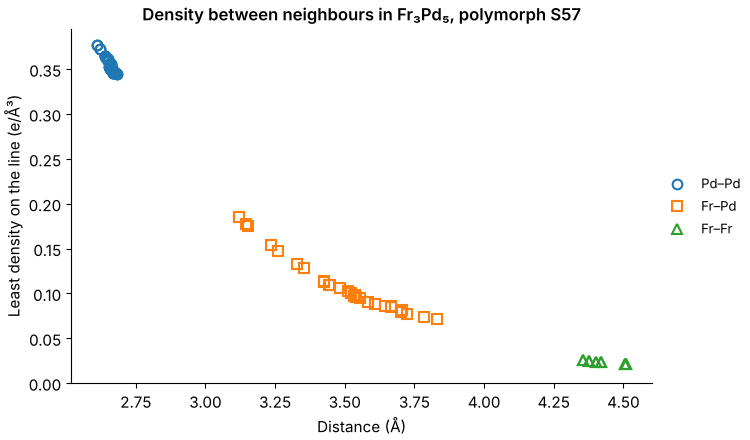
The least electron density on the straight line between each pair of neighbours, against their distance.

This is the density in e/Å³ along the densest contact of each pair of elements, against the share of the way from the first atom to the second.

| Share | Pd–Pd, 2.61 Å | Fr–Pd, 3.12 Å | Fr–Fr, 4.35 Å |
| --- | --- | --- | --- |
| 0.15 | 15.4 | 18.6 | 4.59 |
| 0.20 | 9.04 | 5.67 | 1.47 |
| 0.25 | 4.32 | 2.19 | 0.664 |
| 0.30 | 1.98 | 1.12 | 0.302 |
| 0.35 | 0.991 | 0.637 | 0.135 |
| 0.40 | 0.579 | 0.374 | 0.0619 |
| 0.45 | 0.419 | 0.24 | 0.0331 |
| 0.50 | 0.377 | 0.188 | 0.0256 |
| 0.55 | 0.419 | 0.199 | 0.0329 |
| 0.60 | 0.58 | 0.276 | 0.0614 |
| 0.65 | 0.991 | 0.464 | 0.134 |
| 0.70 | 1.98 | 0.933 | 0.301 |
| 0.75 | 4.32 | 2.15 | 0.663 |
| 0.80 | 9.04 | 5.35 | 1.47 |
| 0.85 | 15.4 | 11.8 | 4.59 |

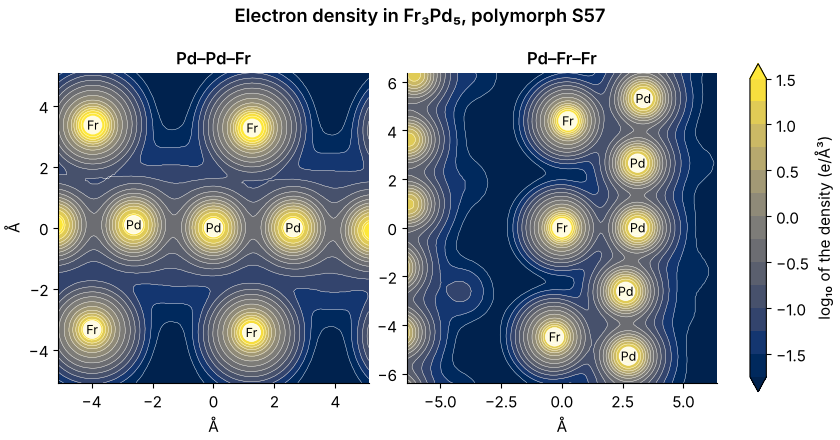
The density of all electrons in planes through Pd–Pd–Fr and Pd–Fr–Fr, with contours a quarter of a decade apart. Atoms within 0.35 Å of a plane are labelled.

The electron localisation function, ELF, is near 1 where electrons pair, 0.5 in a uniform gas, and near 0 between closed shells. It was found from the smooth valence orbitals on a grid of 32×60×70 points, so it is only qualitative near a nucleus, and means nothing inside the cores. These are its values along the same lines.

| Share | Pd–Pd | Fr–Pd | Fr–Fr |
| --- | --- | --- | --- |
| 0.25 | 0.59 | 0.89 | 0.87 |
| 0.30 | 0.45 | 0.88 | 0.79 |
| 0.35 | 0.31 | 0.79 | 0.60 |
| 0.40 | 0.23 | 0.58 | 0.23 |
| 0.45 | 0.21 | 0.28 | 0.04 |
| 0.50 | 0.21 | 0.14 | 0.02 |
| 0.55 | 0.21 | 0.14 | 0.04 |
| 0.60 | 0.23 | 0.21 | 0.23 |
| 0.65 | 0.31 | 0.28 | 0.59 |
| 0.70 | 0.45 | 0.38 | 0.79 |
| 0.75 | 0.59 | 0.52 | 0.87 |

| Pair | Mean ELF where the density is least |
| --- | --- |
| Pd–Pd | 0.21 |
| Fr–Pd | 0.09 |
| Fr–Fr | 0.02 |

Its maxima above 0.6 that lie over 0.45 Å from every nucleus mark bonding pairs, lone pairs, or the closed outer shell of an anion or a cation. One this close to a heavy atom can lie inside its core. In a void with almost no density the function is unreliable. This is the highest beside each site.

| Nearest site | ELF | Fractional position | Distance (Å) | Next nearest | Its distance (Å) |
| --- | --- | --- | --- | --- | --- |
| Fr5 | 0.90 | 0.125 0.217 0.129 | 0.87 | Pd4 | 2.99 |
| Fr4 | 0.90 | 0.625 0.750 0.143 | 0.87 | Pd7 | 2.88 |
| Fr6 | 0.90 | 0.125 0.767 0.600 | 0.87 | Pd6 | 2.93 |
| Fr3 | 0.90 | 0.469 0.217 0.800 | 0.86 | Pd1 | 2.86 |
| Fr2 | 0.90 | 0.594 0.233 0.457 | 0.88 | Pd10 | 2.82 |
| Fr1 | 0.90 | 0.906 0.767 0.800 | 0.87 | Pd9 | 2.90 |
| Pd2 | 0.67 | 0.812 0.533 0.357 | 0.52 | Pd10 | 2.40 |
| Pd9 | 0.67 | 0.906 0.433 0.743 | 0.53 | Pd5 | 2.32 |
| Pd10 | 0.67 | 0.438 0.450 0.386 | 0.51 | Pd2 | 2.31 |
| Pd7 | 0.67 | 0.531 0.417 0.143 | 0.52 | Pd3 | 2.38 |
| Pd4 | 0.67 | 0.156 0.550 0.186 | 0.52 | Pd7 | 2.34 |
| Pd1 | 0.67 | 0.406 0.550 0.757 | 0.49 | Pd6 | 2.40 |
| Pd8 | 0.67 | 0.844 0.433 0.986 | 0.53 | Pd3 | 2.35 |
| Pd3 | 0.67 | 0.344 0.533 0.000 | 0.48 | Pd8 | 2.34 |
| Pd5 | 0.67 | 0.688 0.567 0.614 | 0.53 | Pd1 | 2.40 |
| Pd6 | 0.67 | 0.250 0.433 0.600 | 0.52 | Pd1 | 2.31 |

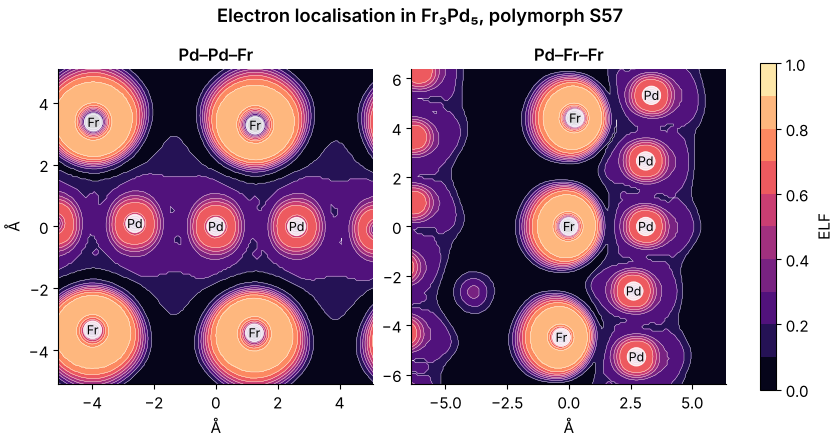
The electron localisation function of the valence electrons in planes through Pd–Pd–Fr and Pd–Fr–Fr. Atoms within 0.35 Å of a plane are labelled, and values inside their cores mean nothing. Any specks or ragged edges where the density is low are numerical noise.

VASP averages an electron's electrostatic energy in the smooth density over a small sphere round each nucleus. Between atoms of one element, a lower energy tends to bind the core electrons more tightly. It isn't a core level, which also feels exchange and correlation, and the true shape of the atom's own shells inside its sphere. So calculated core levels can split by more or less. These are VASP's values in eV, with the atoms in order of atomic number.

```
 average (electrostatic) potential at core
       1 -98.5659       2 -98.5588       3 -98.5682       4 -98.6041       5 -98.5828
       6 -98.5854       7 -98.6037       8 -98.5655       9 -98.5684      10 -98.5582
      11 -57.1616      12 -57.1414      13 -57.1717      14 -57.1509      15 -57.1504
      16 -57.1544
```

| Site | Energy at the core (eV) | Below the element's mean (eV) | Madelung potential of the Bader charges (V) |
| --- | --- | --- | --- |
| Fr1 | -57.162 | +0.01 | -3.02 |
| Fr2 | -57.141 | -0.01 | -3.05 |
| Fr3 | -57.172 | +0.02 | -2.99 |
| Fr4 | -57.151 | 0.00 | -3.02 |
| Fr5 | -57.150 | 0.00 | -3.01 |
| Fr6 | -57.154 | 0.00 | -3.01 |
| Pd1 | -98.566 | -0.01 | -2.20 |
| Pd2 | -98.559 | -0.02 | -2.20 |
| Pd3 | -98.568 | -0.01 | -2.22 |
| Pd4 | -98.604 | +0.03 | -2.03 |
| Pd5 | -98.583 | +0.01 | -2.08 |
| Pd6 | -98.585 | +0.01 | -2.10 |
| Pd7 | -98.604 | +0.03 | -2.02 |
| Pd8 | -98.566 | -0.01 | -2.21 |
| Pd9 | -98.568 | -0.01 | -2.19 |
| Pd10 | -98.558 | -0.02 | -2.21 |

The Madelung potentials are Ewald sums over point charges at the other nuclei. A higher one binds electrons more tightly, but it leaves out the atom's own charge and the shapes of its neighbours, so it need not follow small shifts. Their energy, E = ½ Σ qV, is -0.09 eV per atom with the Bader charges.

## Thermal conductivity of the lattice of polymorph S57

The potential here is PET-MAD (pet-mad-s v1.6.0), an open one that learned r²SCAN and covers these elements. It has no spin–orbit coupling, and no bar covers that. Fr is given a mass of 223.02, and the heat and damage of radioactive decay are left out.

Phonons carry heat in two ways. Each mode travels as a particle until it is scattered, which gives κ = Σ c·v·v·τ/V from its heat capacity c, group velocity v and lifetime τ. Where branches lie closer together than their widths, heat also passes between them like a wave. That second part, the coherence, comes from the terms of the Green–Kubo formula that join two different branches at one wave vector, each weighted by a Lorentzian of their difference in frequency with the sum of their widths. It is negligible in simple crystals, but its share grows with temperature, and it can dominate in large or soft cells. Both need the modes' widths, and so the cubic part of the energy.

### Polymorph S57

The structure (16 atoms in the primitive cell) is at rest in the potential, and its harmonic constants come from a supercell of 160 atoms.

#### How anharmonic it is

Six supercells were drawn at each temperature from the harmonic phonons' own distribution of displacements, with zero-point motion and without modes under 0.3 THz. The measure is the rms of the force that the harmonic constants miss, over the rms of the whole force. Perturbation theory is taken here to be rough where that passes 0.4.

| T (K) | All atoms | Pd | Fr |
| --- | --- | --- | --- |
| 100 | 0.219 | 0.183 | 0.412 |
| 300 | 0.344 | 0.304 | 0.562 |
| 600 | 0.425 | 0.392 | 0.628 |

#### Third-order force constants

Each atom of the primitive cell was moved by ±0.03 Å along each axis, together with each atom within 6.63 Å of it, in a supercell of 64 atoms. That took 18,072 supercells. From the force F on a third atom, Φ = −[F(+,+) − F(+,−) − F(−,+) + F(−,−)]/(4h²), where h is the step. The constants were kept for the 9,232 ordered sets of three atoms, the first in the primitive cell, that all lie within that range of one another. They should not depend on the order of the three, and averaging over the orders changed them by 0.88%. They should also sum to zero over any one atom, since moving the whole crystal costs nothing. The cut-off breaks that rule slightly, and restoring it changed them by 2.79%.

#### Widths

A mode decays into two others, or merges with one, at a rate given by the golden rule, and its width is that rate over 2π. The sum runs over a mesh of 546 wave vectors, of which 274 are distinct, with tetrahedra for the conservation of energy. Natural isotopes add a width that doesn't depend on temperature. Widths here are full widths in THz, and a lifetime is τ = 1/(2π × width). These are the optical modes at Γ. The rule fails for a mode that is wider than its frequency, and overstates the isotopes' width in a flat branch.

| Mode | THz | Width at 100 K | 300 K | 600 K | From isotopes | Lifetime at 300 K (ps) |
| --- | --- | --- | --- | --- | --- | --- |
| 4 | 0.46 | 0.1835 | overdamped | overdamped | 0.0000 | overdamped |
| 5 | 0.62 | 0.1081 | 0.3328 | overdamped | 0.0001 | 0.478 |
| 6 | 0.79 | 0.1197 | 0.3700 | 0.7422 | 0.0001 | 0.430 |
| 7 | 0.92 | 0.1860 | 0.5700 | overdamped | 0.0000 | 0.279 |
| 8 | 0.95 | 0.0456 | 0.1399 | 0.2805 | 0.0000 | 1.14 |
| 9 | 1.05 | 0.1946 | 0.5934 | overdamped | 0.0000 | 0.268 |
| 10 | 1.09 | 0.0989 | 0.3007 | 0.6022 | 0.0000 | 0.529 |
| 11 | 1.17 | 0.0620 | 0.1890 | 0.3786 | 0.0000 | 0.842 |
| 12 | 1.18 | 0.1047 | 0.3187 | 0.6383 | 0.0000 | 0.499 |
| 13 | 1.24 | 0.0543 | 0.1651 | 0.3307 | 0.0000 | 0.964 |
| 14 | 1.28 | 0.0354 | 0.1074 | 0.2150 | 0.0000 | 1.48 |
| 15 | 1.33 | 0.3614 | 1.0828 | overdamped | 0.0001 | 0.147 |
| 16 | 1.39 | 0.3343 | 1.0348 | overdamped | 0.0000 | 0.154 |
| 17 | 1.48 | 0.1639 | 0.5027 | 1.0076 | 0.0001 | 0.317 |
| 18 | 1.53 | 0.2956 | 0.9051 | overdamped | 0.0000 | 0.176 |
| 19 | 2.04 | 0.0844 | 0.2631 | 0.5286 | 0.0005 | 0.604 |
| 20 | 2.08 | 0.0867 | 0.2617 | 0.5240 | 0.0003 | 0.607 |
| 21 | 2.17 | 0.1677 | 0.5025 | 1.0051 | 0.0003 | 0.317 |
| 22 | 2.23 | 0.2050 | 0.6102 | 1.2196 | 0.0005 | 0.261 |
| 23 | 2.30 | 0.1058 | 0.3166 | 0.6332 | 0.0012 | 0.501 |
| 24 | 2.47 | 0.1059 | 0.3227 | 0.6469 | 0.0011 | 0.492 |
| 25 | 2.56 | 0.0849 | 0.2620 | 0.5260 | 0.0015 | 0.604 |
| 26 | 2.57 | 0.0876 | 0.2663 | 0.5337 | 0.0016 | 0.594 |
| 27 | 2.65 | 0.2282 | 0.6699 | 1.3372 | 0.0011 | 0.237 |
| 28 | 2.70 | 0.2462 | 0.7230 | 1.4431 | 0.0007 | 0.220 |
| 29 | 2.81 | 0.0887 | 0.2627 | 0.5249 | 0.0021 | 0.601 |
| 30 | 2.84 | 0.2818 | 0.8245 | 1.6452 | 0.0015 | 0.193 |
| 31 | 2.94 | 0.0543 | 0.1768 | 0.3570 | 0.0012 | 0.894 |
| 32 | 3.01 | 0.1164 | 0.3469 | 0.6936 | 0.0011 | 0.457 |
| 33 | 3.62 | 0.0650 | 0.2190 | 0.4435 | 0.0030 | 0.717 |
| 34 | 3.74 | 0.0412 | 0.1400 | 0.2839 | 0.0020 | 1.12 |
| 35 | 3.84 | 0.0385 | 0.1287 | 0.2606 | 0.0021 | 1.22 |
| 36 | 4.10 | 0.0448 | 0.1446 | 0.2917 | 0.0017 | 1.09 |
| 37 | 4.22 | 0.0581 | 0.1706 | 0.3405 | 0.0018 | 0.923 |
| 38 | 4.24 | 0.0565 | 0.1864 | 0.3767 | 0.0019 | 0.846 |
| 39 | 4.60 | 0.0417 | 0.1209 | 0.2411 | 0.0008 | 1.31 |
| 40 | 4.68 | 0.0586 | 0.1831 | 0.3680 | 0.0019 | 0.860 |
| 41 | 4.73 | 0.0369 | 0.1176 | 0.2369 | 0.0014 | 1.34 |
| 42 | 5.76 | 0.1379 | 0.3775 | 0.7479 | 0.0015 | 0.420 |
| 43 | 6.08 | 0.1744 | 0.4684 | 0.9262 | 0.0147 | 0.329 |
| 44 | 6.53 | 0.0891 | 0.2339 | 0.4613 | 0.0078 | 0.658 |
| 45 | 6.57 | 0.0948 | 0.2516 | 0.4968 | 0.0085 | 0.612 |
| 46 | 6.58 | 0.0905 | 0.2379 | 0.4692 | 0.0098 | 0.642 |
| 47 | 6.62 | 0.0988 | 0.2592 | 0.5112 | 0.0159 | 0.578 |
| 48 | 7.24 | 0.0937 | 0.2456 | 0.4841 | 0.0350 | 0.567 |

Over the whole mesh at 300 K, with the branches numbered by frequency and the means weighted by heat capacity:

| Branch | Mean THz | Heat capacity (kJ/(m³ K)) | Mean speed (km/s) | Mean width (THz) | Particle conductivity (mW/(m K)) |
| --- | --- | --- | --- | --- | --- |
| 1 | 0.47 | 23.7 | 0.589 | 0.2033 | 5.0 |
| 2 | 0.59 | 23.7 | 0.563 | 0.1772 | 6.2 |
| 3 | 0.67 | 23.7 | 0.487 | 0.2012 | 3.3 |
| 4 | 0.75 | 23.7 | 0.433 | 0.2133 | 1.7 |
| 5 | 0.82 | 23.7 | 0.449 | 0.2348 | 1.7 |
| 6 | 0.89 | 23.7 | 0.433 | 0.2359 | 2.0 |
| 7 | 0.96 | 23.7 | 0.327 | 0.2423 | 1.0 |
| 8 | 1.03 | 23.7 | 0.349 | 0.2207 | 1.2 |
| 9 | 1.09 | 23.7 | 0.352 | 0.2785 | 0.8 |
| 10 | 1.16 | 23.7 | 0.386 | 0.3203 | 0.8 |
| 11 | 1.22 | 23.7 | 0.372 | 0.3357 | 0.7 |
| 12 | 1.28 | 23.7 | 0.353 | 0.3784 | 0.6 |
| 13 | 1.35 | 23.7 | 0.448 | 0.3758 | 1.0 |
| 14 | 1.42 | 23.7 | 0.482 | 0.4052 | 1.0 |
| 15 | 1.50 | 23.7 | 0.538 | 0.6020 | 0.9 |
| 16 | 1.57 | 23.6 | 0.524 | 0.5846 | 0.9 |
| 17 | 1.65 | 23.6 | 0.720 | 0.5598 | 2.6 |
| 18 | 1.76 | 23.6 | 0.657 | 0.5337 | 2.2 |
| 19 | 1.92 | 23.6 | 0.530 | 0.4288 | 1.2 |
| 20 | 2.00 | 23.6 | 0.494 | 0.4573 | 0.9 |
| 21 | 2.12 | 23.5 | 0.580 | 0.4603 | 1.5 |
| 22 | 2.22 | 23.5 | 0.582 | 0.5006 | 1.6 |
| 23 | 2.32 | 23.5 | 0.586 | 0.4828 | 1.5 |
| 24 | 2.41 | 23.5 | 0.553 | 0.4249 | 1.5 |
| 25 | 2.50 | 23.5 | 0.494 | 0.3396 | 1.9 |
| 26 | 2.58 | 23.4 | 0.367 | 0.4237 | 0.7 |
| 27 | 2.64 | 23.4 | 0.335 | 0.4136 | 0.7 |
| 28 | 2.73 | 23.4 | 0.403 | 0.4384 | 0.9 |
| 29 | 2.83 | 23.4 | 0.481 | 0.5353 | 1.2 |
| 30 | 2.93 | 23.3 | 0.687 | 0.4857 | 2.7 |
| 31 | 3.14 | 23.3 | 1.060 | 0.2778 | 7.9 |
| 32 | 3.25 | 23.2 | 1.037 | 0.2828 | 8.6 |
| 33 | 3.51 | 23.2 | 1.205 | 0.1908 | 12.1 |
| 34 | 3.70 | 23.1 | 1.259 | 0.1723 | 14.5 |
| 35 | 3.88 | 23.0 | 1.347 | 0.1773 | 16.0 |
| 36 | 4.14 | 22.9 | 1.292 | 0.1613 | 17.2 |
| 37 | 4.28 | 22.9 | 1.536 | 0.1655 | 22.4 |
| 38 | 4.49 | 22.8 | 1.538 | 0.1695 | 21.2 |
| 39 | 4.67 | 22.7 | 1.507 | 0.1651 | 21.8 |
| 40 | 5.05 | 22.5 | 1.688 | 0.1587 | 27.5 |
| 41 | 5.34 | 22.4 | 1.757 | 0.1880 | 28.6 |
| 42 | 5.66 | 22.2 | 1.122 | 0.2470 | 13.4 |
| 43 | 5.92 | 22.1 | 1.087 | 0.2338 | 11.1 |
| 44 | 6.14 | 21.9 | 0.974 | 0.2362 | 7.0 |
| 45 | 6.33 | 21.8 | 0.674 | 0.2354 | 3.0 |
| 46 | 6.41 | 21.8 | 0.552 | 0.2556 | 1.7 |
| 47 | 6.55 | 21.7 | 0.654 | 0.2886 | 1.8 |
| 48 | 6.82 | 21.5 | 0.989 | 0.2688 | 5.0 |

The heat capacity comes to 1.11 MJ/(m³ K), and the last column to 0.291 W/(m K). The mean mode moves at 0.74 km/s and has a width of 0.32 THz, against a mean spacing between branches of 7.24/48 = 0.15 THz. Weighted by the particle conductivity, the median speed is 1.80 km/s, the median lifetime 0.97 ps and the median mean free path 1.8 nm.

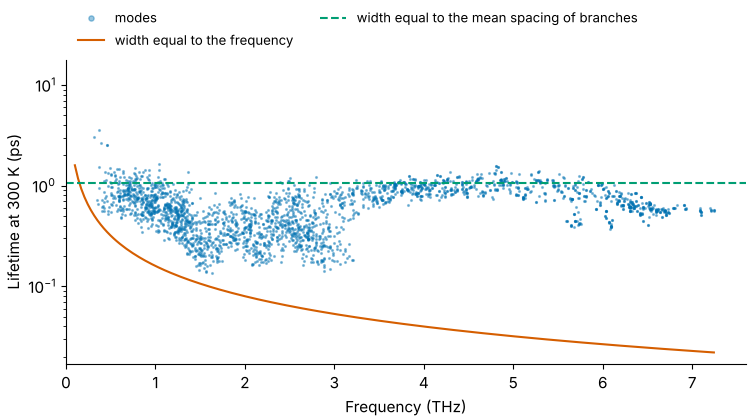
The lifetimes at 300 K of 2,500 modes of S57, picked at random from the mesh's distinct wave vectors. Modes below the dashed line overlap their neighbours, as do some above it where branches crowd. Below the solid line a mode would hardly oscillate, and none of those drawn lies there.

#### The conductivity

Conductivities are in W/(m K). x, y and z are the Cartesian axes in which the conventional cell's unit vectors are a = (−1.000, −0.031, 0.001), b = (0.036, −0.999, −0.015), c = (−0.142, −0.022, 0.990).

| T (K) | xx | yy | zz | yz | xz | xy | Mean as particles | Mean between branches | Mean in total | Width ÷ frequency, capped at 100%, mean by heat capacity |
| --- | --- | --- | --- | --- | --- | --- | --- | --- | --- | --- |
| 50 | 1.065 | 0.258 | 0.910 | 0.013 | −0.084 | 0.043 | 0.630 | 0.114 | 0.744 | 3.7% |
| 100 | 1.198 | 0.191 | 1.009 | 0.009 | −0.066 | 0.042 | 0.638 | 0.161 | 0.799 | 6.5% |
| 150 | 1.002 | 0.165 | 0.875 | 0.009 | −0.052 | 0.034 | 0.512 | 0.169 | 0.681 | 9.3% |
| 200 | 0.837 | 0.151 | 0.756 | 0.009 | −0.042 | 0.028 | 0.413 | 0.168 | 0.581 | 12.2% |
| 300 | 0.628 | 0.133 | 0.598 | 0.010 | −0.030 | 0.020 | 0.291 | 0.162 | 0.453 | 18.0% |
| 400 | 0.509 | 0.122 | 0.503 | 0.009 | −0.023 | 0.016 | 0.223 | 0.155 | 0.378 | 23.8% |
| 500 | 0.432 | 0.113 | 0.440 | 0.008 | −0.018 | 0.013 | 0.180 | 0.149 | 0.329 | 29.6% |
| 600 | 0.379 | 0.106 | 0.395 | 0.008 | −0.014 | 0.011 | 0.151 | 0.142 | 0.293 | 35.1% |
| 750 | 0.324 | 0.098 | 0.345 | 0.007 | −0.010 | 0.009 | 0.121 | 0.134 | 0.256 | 42.6% |
| 900 | 0.286 | 0.090 | 0.310 | 0.006 | −0.007 | 0.008 | 0.101 | 0.127 | 0.229 | 49.0% |

At 300 K the principal values are 0.132, 0.580 and 0.647, and the terms between branches give 36% of the mean. From 300 to 600 K the mean goes as T to the power −0.63, where particles with a classical heat capacity would give −1. The value at 50 K hangs on few modes, and is the least sure.

With the heat capacity C, the mean conductivity gives the diffusivity κ/C, which sets how fast a change of temperature spreads, and the effusivity √(κC), which sets how much heat a surface takes up.

| T (K) | κ (W/(m K)) | C (MJ/(m³ K)) | Diffusivity (mm²/s) | Effusivity (W √s/(m² K)) |
| --- | --- | --- | --- | --- |
| 100 | 0.799 | 0.943 | 0.847 | 870 |
| 300 | 0.453 | 1.11 | 0.407 | 710 |
| 600 | 0.293 | 1.13 | 0.259 | 580 |

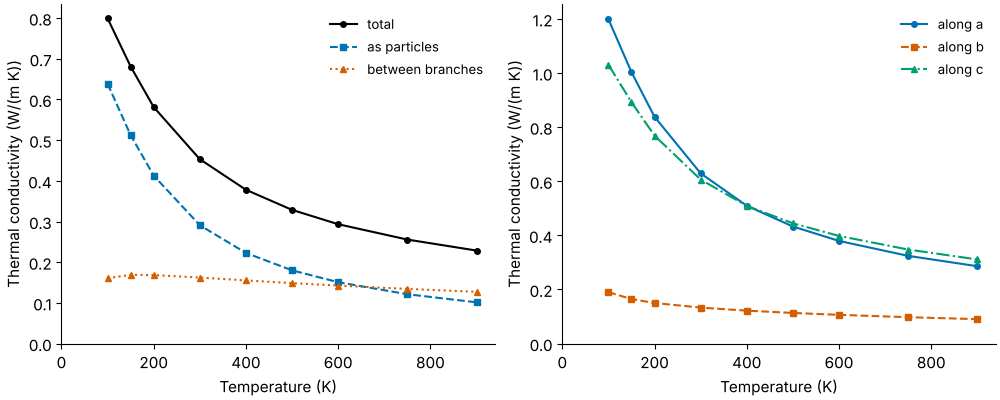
The lattice's thermal conductivity of S57, from the first run (on a mesh, with Lorentzian lines), as the mean over directions with its two parts (left), and in total along the conventional cell's axes (right).

#### Which phonons carry it

| Frequency (THz) | Particle conductivity at 300 K (mW/(m K)) |
| --- | --- |
| 0.00 to 0.36 | 5.2 |
| 0.36 to 0.72 | 10.2 |
| 0.72 to 1.09 | 7.1 |
| 1.09 to 1.45 | 4.3 |
| 1.45 to 1.81 | 6.1 |
| 1.81 to 2.17 | 4.3 |
| 2.17 to 2.54 | 6.0 |
| 2.54 to 2.90 | 4.7 |
| 2.90 to 3.26 | 11.2 |
| 3.26 to 3.62 | 21.3 |
| 3.62 to 3.99 | 28.3 |
| 3.99 to 4.35 | 32.9 |
| 4.35 to 4.71 | 32.8 |
| 4.71 to 5.07 | 36.7 |
| 5.07 to 5.44 | 29.3 |
| 5.44 to 5.80 | 24.4 |
| 5.80 to 6.16 | 12.5 |
| 6.16 to 6.52 | 8.6 |
| 6.52 to 6.89 | 2.9 |
| 6.89 to 7.25 | 2.0 |

| Mean free path up to (nm) | Share of the particle conductivity |
| --- | --- |
| 0.12 | 0.5% |
| 0.24 | 2.9% |
| 0.48 | 8.4% |
| 0.96 | 20.4% |
| 1.9 | 55.2% |
| 3.9 | 98.4% |
| 7.7 | 99.2% |
| 15 | 99.8% |

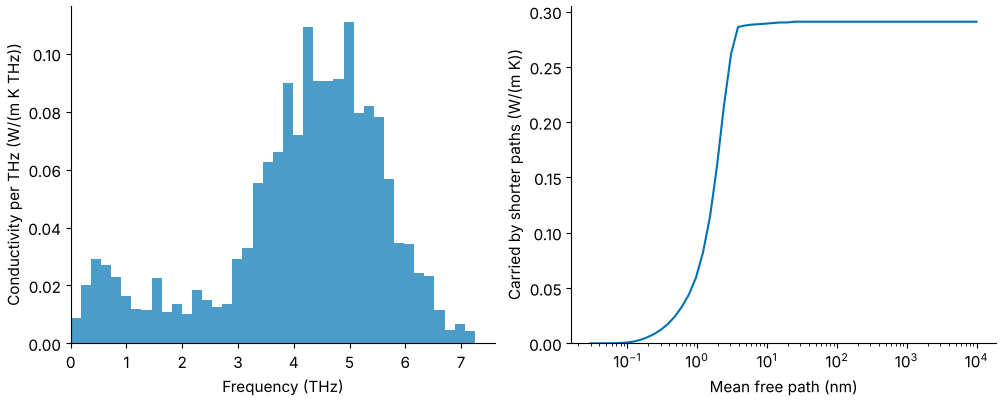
Which phonons of S57 carry the particle part of the conductivity at 300 K, by frequency (left) and accumulated over mean free path (right). Half of it comes from under 4.4 THz, and half from paths shorter than 1.8 nm.

Walls a distance L apart add a rate of about v/L to each mode. This is the mean conductivity with them, taking the terms between branches as unchanged, beside that of an isotopically pure crystal.

| T (K) | Large crystal | L = 10 nm | L = 30 nm | L = 100 nm | L = 1,000 nm | No isotopes |
| --- | --- | --- | --- | --- | --- | --- |
| 100 | 0.799 | 0.593 | 0.706 | 0.767 | 0.796 | 0.820 |
| 300 | 0.453 | 0.409 | 0.436 | 0.448 | 0.453 | 0.457 |
| 600 | 0.293 | 0.281 | 0.289 | 0.292 | 0.293 | 0.294 |

#### Convergence

At 300 K, as means over directions in W/(m K):

| Run | Wave vectors | Range of the constants (Å) | As particles | Between branches | Total |
| --- | --- | --- | --- | --- | --- |
| Main | 546 | 6.63 | 0.291 | 0.162 | 0.453 |
| Coarser mesh | 180 | 6.63 | 0.289 | 0.159 | 0.448 |
| Coarser mesh and shorter range | 180 | 5.43 | 0.334 | 0.171 | 0.504 |

The potential was tested against r²SCAN+rVV10 in a cell of 16 atoms of S57, at rest and with every atom moved at random by about 0.06 Å along each axis, one way and then the opposite way. The part of the forces that changes sign is harmonic, and the part that keeps its sign is anharmonic.

| Part | DFT's rms force (eV/Å) | The potential's over DFT's, by least squares | Rms miss |
| --- | --- | --- | --- |
| Harmonic | 0.3617 | 1.03 | 11% |
| Anharmonic | 0.0499 | 1.03 | 26% |

The runs' differences give an error bar on the mean at 300 K. Where the finer mesh gives more, what a mesh misses is taken to go as its spacing. The particle part goes as the harmonic constants to the power 3.5, over the square of the cubic ones, and the coherence roughly as the root of the harmonic ones. Scaling each set to match DFT's forces gives the last two rows.

| Source | Arithmetic | Change (W/(m K)) |
| --- | --- | --- |
| Mesh, carried on to an endless one | (0.453 − 0.448)/(∛(546/180) − 1) | 0.011 |
| Range of the constants | 0.504 − 0.448 | 0.056 |
| The potential against DFT, in the particle part | 0.291 × (1.03²/1.03^3.5 − 1) | −0.013 |
| The potential against DFT, in the coherence | 0.162 × (1/√1.03 − 1) | −0.002 |

The root of the sum of their squares is 0.059 W/(m K).

A finite mesh misses the longest sound waves, and relaxation times treat collisions that keep the crystal momentum as if they resisted the flow. Both tend to make the value too low, and leaving out four-phonon scattering and defects makes it too high.

### The polymorph's values

At 300 K the mean is 0.45 ± 0.06 W/(m K). That bar is the mean's alone, and covers the mesh and the range of the third-order constants, and the potential's difference from DFT. It doesn't cover the harmonic supercell's size, four-phonon scattering, the shift of frequencies with temperature or defects, which may matter more.

At 300 K S57 conducts 0.629, 0.133 and 0.606 W/(m K) along its conventional axes a, b and c. Half of its particle part comes from mean free paths under 1.8 nm, and grains of 30 nm would bring the mean down to 0.436 W/(m K).

In S57 the modes' widths at 300 K average 18% of their frequencies, counting none as over 100%, and modes wider than their frequency hold 0.0% of the heat capacity. The theory takes the widths to be small, so the value is far rougher than its bar. This is the lattice's part alone. If it is a metal, as in the DFT that relaxed it, the electrons carry heat too and scatter the phonons, and both are left out. In S57 43% of the rms force at 600 K isn't harmonic, so its values at that temperature and above are rough. For Fr in S57 41% of the rms force isn't harmonic at 100 K, so that element's motion is rough from there. The values are for a perfect crystal, and assume that the phase survives at each temperature.



## Powder patterns and thermal motion of polymorph S57

DFT here is VASP in r²SCAN+rVV10.

The potential here is PET-MAD (pet-mad-s v1.6.0), an open one that learned r²SCAN and covers these elements. It has no spin–orbit coupling, and no bar covers that. Fr is given a mass of 223.02, and the heat and damage of radioactive decay are left out.

A powder pattern is how a laboratory would recognise the phase. The lines' places follow from the cell by Bragg's law, λ = 2d sin θ, and their strengths from the structure factor F = Σ f·exp(−2π² g·U·g)·exp(2πi g·r), summed over the atoms. Here g is the reciprocal vector of length 1/d, r an atom's place, U its tensor of mean square displacements, and f its scattering strength. For X-rays f starts at the atomic number and falls with sin θ/λ, and for neutrons it's a fixed length, which doesn't grow with the atomic number. Both come from standard tables for neutral, natural atoms. The wavelength is set to λ = 1.5406 Å (copper Kα₁) throughout.

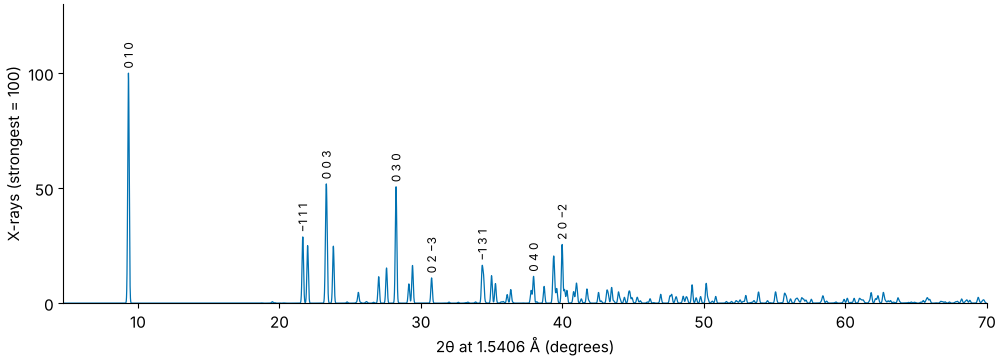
The calculated powder pattern of S57, for X-rays. Lines are given a full width of 0.12°, and some strong peaks are labelled, in the conventional cell of S57, by the reflection that adds the most at their top.

### Polymorph S57

DFT's static cell, in P1, has a = 5.231, b = 9.483 and c = 11.534 Å, with α = 87.4°, β = 82.5° and γ = 89.8°. No thermal expansion could be calculated for it, so that cell is used, and a warm sample's lines would shift.

#### Thermal motion

An atom of mass m has U = Σ E·e·e*/(m·ω²), averaged over the mesh's wave vectors and summed over the branches, where E is a mode's energy with its zero-point part and e the atom's part of its eigenvector. These come from PET-MAD's harmonic phonons, on a mesh of 16×8×8. A finite mesh misses a little of the longest waves' motion. At 300 K the distinct sites have the following, in Å², with B = 8π²U for the mean.

| Element and Wyckoff letter | x | y | z | Least U | Middle | Greatest | Mean U | B |
| --- | --- | --- | --- | --- | --- | --- | --- | --- |
| Pd a | 0.5344 | 0.4839 | 0.7774 | 0.0073 | 0.0077 | 0.0280 | 0.0144 | 1.13 |
| Pd a | 0.1318 | 0.5060 | 0.3772 | 0.0067 | 0.0075 | 0.0645 | 0.0262 | 2.07 |
| Pd a | 0.7312 | 0.4908 | 0.9794 | 0.0075 | 0.0078 | 0.0267 | 0.0140 | 1.10 |
| Pd a | 0.9349 | 0.4737 | 0.1786 | 0.0079 | 0.0091 | 0.0244 | 0.0138 | 1.09 |
| Pd a | 0.3269 | 0.4727 | 0.5794 | 0.0075 | 0.0091 | 0.0241 | 0.0136 | 1.07 |
| Pd a | 0.8273 | 0.5415 | 0.5768 | 0.0078 | 0.0091 | 0.0254 | 0.0141 | 1.11 |
| Pd a | 0.4351 | 0.5469 | 0.1759 | 0.0075 | 0.0090 | 0.0248 | 0.0138 | 1.09 |
| Pd a | 0.2311 | 0.5293 | 0.9778 | 0.0074 | 0.0077 | 0.0287 | 0.0146 | 1.15 |
| Pd a | 0.0350 | 0.5365 | 0.7753 | 0.0075 | 0.0077 | 0.0277 | 0.0143 | 1.13 |
| Pd a | 0.6311 | 0.5120 | 0.3770 | 0.0067 | 0.0075 | 0.0630 | 0.0257 | 2.03 |
| Fr a | 0.1049 | 0.2160 | 0.8740 | 0.0156 | 0.0280 | 0.0470 | 0.0302 | 2.38 |
| Fr a | 0.3204 | 0.7996 | 0.5206 | 0.0148 | 0.0332 | 0.0405 | 0.0295 | 2.33 |
| Fr a | 0.6133 | 0.8047 | 0.8569 | 0.0154 | 0.0301 | 0.0510 | 0.0321 | 2.54 |
| Fr a | 0.4323 | 0.2185 | 0.2066 | 0.0149 | 0.0307 | 0.0388 | 0.0282 | 2.22 |
| Fr a | 0.9386 | 0.8016 | 0.1921 | 0.0145 | 0.0305 | 0.0352 | 0.0267 | 2.11 |
| Fr a | 0.8164 | 0.2154 | 0.5347 | 0.0147 | 0.0285 | 0.0317 | 0.0250 | 1.97 |

| T (K) | Mean U of Pd | Mean U of Fr |
| --- | --- | --- |
| 0 | 0.0018 | 0.0020 |
| 100 | 0.0058 | 0.0097 |
| 200 | 0.0111 | 0.0191 |
| 300 | 0.0164 | 0.0286 |
| 400 | 0.0219 | 0.0381 |
| 600 | 0.0327 | 0.0571 |
| 900 | 0.0490 | 0.0857 |

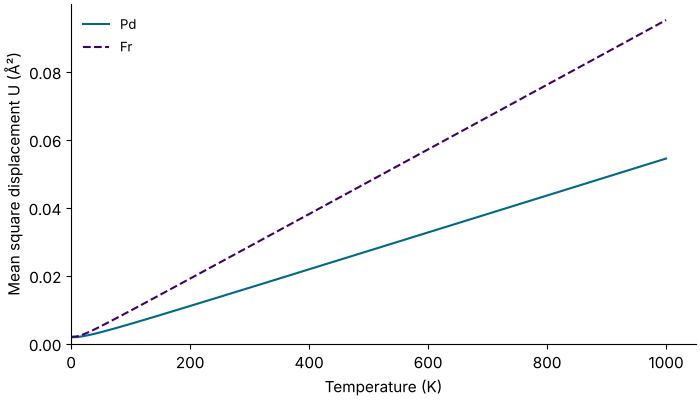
The harmonic mean square displacement along one direction in S57, averaged over directions and over each element's atoms. What remains at 0 K is zero-point motion.

#### The strongest X-ray line, worked through

For 0 1 0, d = 9.4729 Å, so 2θ = 9.33° and sin θ/λ = 0.0528 per Å. Each element's sum is over its atoms in the calculated cell of 16, and holds their phases and thermal factors.

| Element | f (electrons) | Sum, real part | Imaginary part |
| --- | --- | --- | --- |
| Pd | 45.15 | −9.769 | −0.573 |
| Fr | 85.15 | 1.581 | 0.092 |

Adding f times each sum gives |F| = 306.9 electrons. The line's strength is |F|² times the number of equivalent reflections, 2, times the Lorentz and polarisation factor (1 + cos²2θ)/(sin²θ·cos θ) = 299.5.

#### Lines

From 2θ = 3.1° to 70°, 102 distinct reflections reach 1% of the strongest for X-rays. Reflections that overlap are listed apart.

| h k l | d (Å) | 2θ (°) | Equivalents | X-ray F (electrons) | X-ray strength (strongest = 100) |
| --- | --- | --- | --- | --- | --- |
| 0 1 0 | 9.4729 | 9.33 | 2 | 306.9 | 100.0 |
| −1 1 1 | 4.1012 | 21.65 | 2 | 388.1 | 28.7 |
| 1 1 −1 | 4.0383 | 21.99 | 2 | 368.0 | 25.0 |
| 1 1 2 | 3.8174 | 23.28 | 2 | 419.6 | 28.9 |
| 0 0 3 | 3.8080 | 23.34 | 2 | 443.9 | 32.1 |
| 1 −1 2 | 3.7338 | 23.81 | 2 | 398.0 | 24.8 |
| 0 1 −3 | 3.4796 | 25.58 | 2 | 186.1 | 4.7 |
| −1 2 1 | 3.2978 | 27.02 | 2 | 309.8 | 11.5 |
| 1 2 −1 | 3.2328 | 27.57 | 2 | 364.8 | 15.3 |
| 0 3 0 | 3.1576 | 28.24 | 2 | 647.1 | 45.7 |
| 1 2 2 | 3.1544 | 28.27 | 2 | 230.6 | 5.8 |
| 1 −2 2 | 3.0612 | 29.15 | 2 | 285.0 | 8.3 |
| 0 2 3 | 3.0350 | 29.41 | 2 | 404.4 | 16.4 |
| 0 2 −3 | 2.9048 | 30.76 | 2 | 347.3 | 11.0 |
| −1 3 1 | 2.6105 | 34.32 | 2 | 452.0 | 14.6 |
| 2 0 1 | 2.6030 | 34.43 | 2 | 388.7 | 10.8 |
| 1 3 −1 | 2.5621 | 34.99 | 2 | 416.8 | 11.9 |
| 1 3 2 | 2.5427 | 35.27 | 2 | 354.9 | 8.5 |
| 0 3 3 | 2.4861 | 36.10 | 2 | 232.6 | 3.5 |
| 1 −3 2 | 2.4694 | 36.35 | 2 | 305.4 | 5.9 |
| 0 3 −3 | 2.3788 | 37.79 | 2 | 304.4 | 5.4 |
| 0 4 0 | 2.3682 | 37.96 | 2 | 449.0 | 11.6 |
| −1 1 4 | 2.3243 | 38.71 | 2 | 363.5 | 7.3 |
| 2 2 1 | 2.2886 | 39.34 | 2 | 318.4 | 5.4 |
| 2 0 3 | 2.2864 | 39.38 | 2 | 414.5 | 9.1 |
| 0 0 5 | 2.2848 | 39.41 | 2 | 334.0 | 5.9 |
| 1 1 −4 | 2.2825 | 39.45 | 2 | 317.8 | 5.3 |
| 2 −2 1 | 2.2739 | 39.60 | 2 | 315.2 | 5.2 |
| 2 0 −2 | 2.2532 | 39.98 | 2 | 705.5 | 25.5 |
| 0 1 5 | 2.2442 | 40.15 | 2 | 339.0 | 5.8 |
| 2 1 3 | 2.2352 | 40.32 | 2 | 331.1 | 5.5 |
| 2 −1 3 | 2.2102 | 40.79 | 2 | 318.6 | 5.0 |
| −2 1 2 | 2.2019 | 40.95 | 2 | 290.7 | 4.1 |
| 0 1 −5 | 2.1987 | 41.02 | 2 | 349.7 | 5.9 |
| 2 1 −2 | 2.1823 | 41.34 | 2 | 194.3 | 1.8 |
| 1 1 5 | 2.1624 | 41.74 | 2 | 362.7 | 6.1 |
| 1 −1 5 | 2.1227 | 42.56 | 2 | 322.4 | 4.6 |
| 0 2 5 | 2.0950 | 43.15 | 2 | 337.2 | 4.9 |
| 1 2 −4 | 2.0906 | 43.24 | 2 | 281.3 | 3.4 |
| 1 4 2 | 2.0801 | 43.47 | 2 | 255.3 | 2.8 |
| 1 4 −1 | 2.0794 | 43.49 | 2 | 175.7 | 1.3 |
| 2 2 3 | 2.0792 | 43.49 | 2 | 258.6 | 2.8 |
| 2 0 4 | 2.0579 | 43.96 | 2 | 339.2 | 4.8 |
| 0 4 3 | 2.0528 | 44.08 | 2 | 200.1 | 1.6 |
| 2 −2 3 | 2.0394 | 44.38 | 2 | 249.7 | 2.5 |
| 1 −4 2 | 2.0263 | 44.69 | 2 | 284.1 | 3.2 |
| 0 2 −5 | 2.0227 | 44.77 | 2 | 306.8 | 3.7 |
| 2 3 1 | 2.0161 | 44.92 | 2 | 241.6 | 2.3 |
| 2 −3 1 | 2.0010 | 45.28 | 2 | 237.1 | 2.2 |
| 1 −3 4 | 1.9916 | 45.51 | 2 | 163.4 | 1.0 |
| 1 −2 5 | 1.9634 | 46.20 | 2 | 227.7 | 1.9 |
| −1 3 4 | 1.9338 | 46.95 | 2 | 326.5 | 3.8 |
| 2 2 4 | 1.9087 | 47.60 | 2 | 295.6 | 3.0 |
| 0 0 6 | 1.9040 | 47.73 | 2 | 326.4 | 3.7 |
| 0 5 0 | 1.8946 | 47.98 | 2 | 177.5 | 1.1 |
| 0 3 5 | 1.8918 | 48.06 | 2 | 263.9 | 2.4 |
| 2 3 3 | 1.8740 | 48.54 | 2 | 300.7 | 3.0 |
| 2 −2 4 | 1.8669 | 48.74 | 2 | 246.9 | 2.0 |
| 1 3 −4 | 1.8636 | 48.83 | 2 | 223.5 | 1.6 |
| −2 3 2 | 1.8516 | 49.17 | 2 | 469.4 | 7.1 |
| 0 1 −6 | 1.8507 | 49.19 | 2 | 176.5 | 1.0 |
| 1 3 5 | 1.8414 | 49.46 | 2 | 268.0 | 2.3 |
| 2 −3 3 | 1.8306 | 49.77 | 2 | 302.4 | 2.9 |
| 2 3 −2 | 1.8171 | 50.16 | 2 | 526.1 | 8.5 |
| 0 3 −5 | 1.8128 | 50.29 | 2 | 239.9 | 1.8 |
| 0 2 6 | 1.7947 | 50.84 | 2 | 312.5 | 2.9 |
| 2 3 4 | 1.7485 | 52.28 | 2 | 193.2 | 1.0 |
| 0 2 −6 | 1.7398 | 52.56 | 2 | 223.9 | 1.4 |
| 0 5 3 | 1.7274 | 52.96 | 2 | 349.1 | 3.3 |
| −1 4 4 | 1.7100 | 53.55 | 2 | 200.3 | 1.1 |
| 3 −1 0 | 1.7014 | 53.84 | 2 | 259.6 | 1.8 |
| 2 −3 4 | 1.7007 | 53.86 | 2 | 249.9 | 1.6 |
| 3 1 0 | 1.6998 | 53.89 | 2 | 251.6 | 1.7 |
| 0 4 5 | 1.6824 | 54.50 | 2 | 203.5 | 1.1 |
| 0 5 −3 | 1.6667 | 55.05 | 2 | 378.7 | 3.6 |
| 2 4 3 | 1.6656 | 55.10 | 2 | 247.7 | 1.5 |
| −2 4 2 | 1.6489 | 55.70 | 2 | 392.5 | 3.7 |
| 1 4 5 | 1.6465 | 55.79 | 2 | 246.6 | 1.5 |
| 1 4 −4 | 1.6454 | 55.83 | 2 | 273.2 | 1.8 |
| 3 1 3 | 1.6374 | 56.13 | 2 | 270.4 | 1.7 |
| 3 −1 3 | 1.6280 | 56.48 | 2 | 255.8 | 1.5 |
| 2 −4 3 | 1.6250 | 56.59 | 2 | 237.7 | 1.3 |
| 2 4 −2 | 1.6164 | 56.92 | 2 | 314.9 | 2.3 |
| 2 0 −5 | 1.6132 | 57.05 | 2 | 267.1 | 1.6 |
| 0 3 −6 | 1.5991 | 57.59 | 2 | 273.8 | 1.7 |
| 1 −4 5 | 1.5788 | 58.41 | 2 | 317.9 | 2.2 |
| −2 2 5 | 1.5428 | 59.91 | 2 | 282.0 | 1.6 |
| 2 5 1 | 1.5374 | 60.14 | 2 | 321.8 | 2.1 |
| 2 −5 1 | 1.5263 | 60.62 | 2 | 319.8 | 2.0 |
| 3 −3 0 | 1.5180 | 60.99 | 2 | 232.5 | 1.1 |
| −1 6 1 | 1.4994 | 61.83 | 2 | 482.9 | 4.5 |
| −1 1 7 | 1.4929 | 62.12 | 2 | 278.3 | 1.5 |
| 1 6 2 | 1.4892 | 62.29 | 2 | 369.4 | 2.6 |
| 1 6 −1 | 1.4808 | 62.69 | 2 | 486.1 | 4.4 |
| 2 0 7 | 1.4703 | 63.19 | 2 | 247.7 | 1.1 |
| 1 −6 2 | 1.4594 | 63.72 | 2 | 355.1 | 2.3 |
| 3 2 −3 | 1.4237 | 65.51 | 2 | 251.3 | 1.1 |
| 1 1 8 | 1.4185 | 65.78 | 2 | 254.2 | 1.1 |
| 2 5 4 | 1.4154 | 65.95 | 2 | 253.1 | 1.1 |
| 2 −5 4 | 1.3733 | 68.24 | 2 | 271.5 | 1.1 |
| −3 3 3 | 1.3671 | 68.59 | 2 | 295.3 | 1.3 |
| 0 7 0 | 1.3533 | 69.39 | 2 | 362.7 | 2.0 |

### Limits

As a test, six supercells were drawn from the harmonic phonons' own distribution of displacements, with zero-point motion. This is the rms force that the harmonic constants miss in them, as a share of the whole, at the first of 100, 300 and 600 K where it passes 40%. A large share need not shift an element's mean frequency much.

| T (K) | All atoms of S57 | Pd | Fr |
| --- | --- | --- | --- |
| 100 | 22% | 18% | 41% |
| 600 | 43% | 39% | 63% |

Texture, absorption, anomalous scattering and diffuse scattering are left out. No thermal expansion could be calculated for S57, so its cell is the static one, and a warm sample's lines would shift. In S57 43% of the rms force at 600 K isn't harmonic, so its values at that temperature and above are rough. For Fr in S57 41% of the rms force isn't harmonic at 100 K, so that element's motion is rough from there. No neutron scattering length is tabulated for Fr in pymatgen, so there is no neutron pattern.

DFT did not finish relaxing S57, so its peaks' angles, and their shifts in PET-MAD's cell, are for a cell that isn't at DFT's minimum.

## Local structure and the atoms' vibrations of polymorph S57

The potential here is PET-MAD (pet-mad-s v1.6.0), an open one that learned r²SCAN and covers these elements. It has no spin–orbit coupling, and no bar covers that. Fr is given a mass of 223.02, and the heat and damage of radioactive decay are left out.

Total scattering and X-ray absorption fine structure see distances between atoms, blurred by vibration. Neighbours tend to move together, so the blur is less than their separate motions would give. For two atoms joined by the unit vector d, the mean square relative displacement is σ² = d·U₁·d + d·U₂·d − 2⟨(d·u₁)(d·u₂)⟩, where U is an atom's own mean square displacement and the last term is summed over all the phonons with their phases.

### Polymorph S57

The phonons are PET-MAD's, from a supercell of 160 atoms and a mesh of 16×8×8 wave vectors. Distances are those of its static structure, with no thermal expansion.

#### Near contacts

Each row is a set of contacts that symmetry makes equal, in the first shell of its two elements. Two elements are listed if their shortest distance is within 1.25 times the larger of their nearest-neighbour distances. A shell ends at the widest gap in their distances that begins within 1.35 times the shortest. σ² is in Å². The last column is the share of the two atoms' separate motion at 300 K that their moving together removes.

| Pair | Length (Å) | In the primitive cell | σ² at 20 K | σ² at 100 K | σ² at 200 K | σ² at 300 K | σ² at 450 K | σ² at 600 K | Correlation |
| --- | --- | --- | --- | --- | --- | --- | --- | --- | --- |
| Pd–Pd | 2.617 | 1 | 0.0017 | 0.0021 | 0.0032 | 0.0045 | 0.0066 | 0.0086 | 68% |
| Pd–Pd | 2.620 | 1 | 0.0017 | 0.0021 | 0.0033 | 0.0046 | 0.0067 | 0.0088 | 69% |
| Pd–Pd | 2.642 | 1 | 0.0018 | 0.0023 | 0.0037 | 0.0052 | 0.0076 | 0.0101 | 72% |
| Pd–Pd | 2.643 | 1 | 0.0018 | 0.0023 | 0.0037 | 0.0053 | 0.0077 | 0.0101 | 71% |
| Pd–Pd | 2.649 | 1 | 0.0019 | 0.0024 | 0.0037 | 0.0053 | 0.0078 | 0.0102 | 70% |
| Pd–Pd | 2.649 | 1 | 0.0019 | 0.0024 | 0.0038 | 0.0053 | 0.0078 | 0.0103 | 70% |
| Pd–Pd | 2.656 | 1 | 0.0018 | 0.0024 | 0.0038 | 0.0053 | 0.0078 | 0.0103 | 71% |
| Pd–Pd | 2.661 | 1 | 0.0019 | 0.0025 | 0.0039 | 0.0056 | 0.0081 | 0.0108 | 68% |
| Pd–Pd | 2.662 | 1 | 0.0019 | 0.0024 | 0.0039 | 0.0055 | 0.0081 | 0.0107 | 70% |
| Pd–Pd | 2.663 | 1 | 0.0019 | 0.0025 | 0.0039 | 0.0056 | 0.0081 | 0.0107 | 70% |
| Pd–Pd | 2.664 | 1 | 0.0019 | 0.0025 | 0.0040 | 0.0056 | 0.0083 | 0.0109 | 68% |
| Pd–Pd | 2.666 | 1 | 0.0019 | 0.0025 | 0.0040 | 0.0057 | 0.0083 | 0.0110 | 70% |
| Pd–Pd | 2.668 | 1 | 0.0019 | 0.0025 | 0.0040 | 0.0057 | 0.0083 | 0.0109 | 66% |
| Pd–Pd | 2.668 | 1 | 0.0019 | 0.0025 | 0.0040 | 0.0057 | 0.0084 | 0.0111 | 66% |
| Pd–Pd | 2.671 | 1 | 0.0019 | 0.0024 | 0.0039 | 0.0055 | 0.0081 | 0.0107 | 65% |
| Pd–Pd | 2.671 | 1 | 0.0019 | 0.0024 | 0.0039 | 0.0055 | 0.0081 | 0.0107 | 64% |
| Pd–Pd | 2.672 | 1 | 0.0019 | 0.0024 | 0.0039 | 0.0055 | 0.0081 | 0.0107 | 64% |
| Pd–Pd | 2.674 | 1 | 0.0019 | 0.0025 | 0.0039 | 0.0056 | 0.0081 | 0.0108 | 65% |
| Pd–Pd | 2.677 | 1 | 0.0019 | 0.0025 | 0.0040 | 0.0056 | 0.0082 | 0.0109 | 63% |
| Pd–Pd | 2.678 | 1 | 0.0019 | 0.0025 | 0.0040 | 0.0056 | 0.0082 | 0.0109 | 63% |
| Pd–Pd | 2.680 | 1 | 0.0019 | 0.0025 | 0.0040 | 0.0057 | 0.0084 | 0.0110 | 63% |
| Pd–Pd | 2.681 | 1 | 0.0019 | 0.0025 | 0.0040 | 0.0057 | 0.0083 | 0.0110 | 62% |
| Pd–Pd | 2.685 | 1 | 0.0019 | 0.0025 | 0.0039 | 0.0056 | 0.0082 | 0.0108 | 63% |
| Pd–Pd | 2.685 | 1 | 0.0019 | 0.0025 | 0.0039 | 0.0056 | 0.0082 | 0.0108 | 63% |
| Pd–Pd | 2.696 | 1 | 0.0020 | 0.0026 | 0.0043 | 0.0061 | 0.0090 | 0.0119 | 64% |
| Pd–Pd | 2.699 | 1 | 0.0020 | 0.0026 | 0.0043 | 0.0061 | 0.0090 | 0.0119 | 64% |
| Pd–Pd | 2.733 | 1 | 0.0023 | 0.0033 | 0.0056 | 0.0081 | 0.0119 | 0.0157 | 62% |
| Pd–Pd | 2.734 | 1 | 0.0023 | 0.0033 | 0.0057 | 0.0082 | 0.0120 | 0.0160 | 60% |
| Pd–Pd | 2.735 | 1 | 0.0023 | 0.0033 | 0.0056 | 0.0081 | 0.0119 | 0.0158 | 61% |
| Pd–Pd | 2.736 | 1 | 0.0023 | 0.0034 | 0.0057 | 0.0082 | 0.0121 | 0.0161 | 61% |
| Fr–Pd | 3.256 | 1 | 0.0027 | 0.0051 | 0.0093 | 0.0138 | 0.0205 | 0.0273 | 64% |
| Fr–Pd | 3.261 | 1 | 0.0027 | 0.0053 | 0.0098 | 0.0144 | 0.0215 | 0.0286 | 64% |
| Fr–Pd | 3.266 | 1 | 0.0026 | 0.0050 | 0.0091 | 0.0134 | 0.0200 | 0.0265 | 66% |
| Fr–Pd | 3.271 | 1 | 0.0027 | 0.0051 | 0.0094 | 0.0139 | 0.0208 | 0.0276 | 66% |
| Fr–Pd | 3.376 | 1 | 0.0030 | 0.0065 | 0.0122 | 0.0181 | 0.0270 | 0.0359 | 61% |
| Fr–Pd | 3.382 | 1 | 0.0030 | 0.0064 | 0.0119 | 0.0176 | 0.0263 | 0.0350 | 57% |
| Fr–Pd | 3.385 | 1 | 0.0031 | 0.0067 | 0.0126 | 0.0187 | 0.0279 | 0.0371 | 60% |
| Fr–Pd | 3.397 | 1 | 0.0031 | 0.0067 | 0.0126 | 0.0186 | 0.0278 | 0.0370 | 56% |
| Fr–Pd | 3.417 | 1 | 0.0030 | 0.0070 | 0.0132 | 0.0196 | 0.0292 | 0.0389 | 50% |
| Fr–Pd | 3.419 | 1 | 0.0030 | 0.0071 | 0.0134 | 0.0199 | 0.0296 | 0.0395 | 52% |
| Fr–Pd | 3.421 | 1 | 0.0032 | 0.0076 | 0.0144 | 0.0214 | 0.0319 | 0.0425 | 51% |
| Fr–Pd | 3.444 | 1 | 0.0032 | 0.0075 | 0.0142 | 0.0210 | 0.0314 | 0.0418 | 49% |
| Fr–Pd | 3.491 | 1 | 0.0033 | 0.0081 | 0.0153 | 0.0228 | 0.0340 | 0.0452 | 39% |
| Fr–Pd | 3.503 | 1 | 0.0032 | 0.0080 | 0.0152 | 0.0225 | 0.0336 | 0.0447 | 41% |
| Fr–Pd | 3.504 | 1 | 0.0032 | 0.0080 | 0.0151 | 0.0224 | 0.0335 | 0.0446 | 40% |
| Fr–Pd | 3.519 | 1 | 0.0041 | 0.0116 | 0.0225 | 0.0335 | 0.0501 | 0.0667 | 51% |
| Fr–Pd | 3.521 | 1 | 0.0032 | 0.0079 | 0.0149 | 0.0221 | 0.0331 | 0.0440 | 39% |
| Fr–Pd | 3.561 | 1 | 0.0043 | 0.0121 | 0.0235 | 0.0350 | 0.0524 | 0.0697 | 49% |
| Fr–Pd | 3.596 | 1 | 0.0043 | 0.0123 | 0.0238 | 0.0354 | 0.0530 | 0.0706 | 44% |
| Fr–Pd | 3.609 | 1 | 0.0048 | 0.0146 | 0.0284 | 0.0424 | 0.0634 | 0.0845 | 41% |
| Fr–Pd | 3.633 | 1 | 0.0045 | 0.0131 | 0.0254 | 0.0379 | 0.0567 | 0.0755 | 40% |
| Fr–Pd | 3.634 | 1 | 0.0046 | 0.0138 | 0.0268 | 0.0399 | 0.0597 | 0.0795 | 43% |
| Fr–Pd | 3.648 | 1 | 0.0038 | 0.0104 | 0.0200 | 0.0298 | 0.0446 | 0.0594 | 27% |
| Fr–Pd | 3.664 | 1 | 0.0039 | 0.0108 | 0.0208 | 0.0309 | 0.0462 | 0.0616 | 29% |
| Fr–Pd | 3.681 | 1 | 0.0042 | 0.0122 | 0.0236 | 0.0352 | 0.0527 | 0.0702 | 25% |
| Fr–Pd | 3.692 | 1 | 0.0051 | 0.0161 | 0.0313 | 0.0468 | 0.0700 | 0.0933 | 28% |
| Fr–Pd | 3.703 | 1 | 0.0043 | 0.0126 | 0.0243 | 0.0363 | 0.0543 | 0.0723 | 22% |
| Fr–Pd | 3.749 | 1 | 0.0051 | 0.0162 | 0.0316 | 0.0472 | 0.0706 | 0.0941 | 26% |
| Fr–Pd | 3.862 | 1 | 0.0036 | 0.0096 | 0.0184 | 0.0273 | 0.0409 | 0.0544 | 27% |
| Fr–Pd | 3.869 | 1 | 0.0038 | 0.0103 | 0.0198 | 0.0294 | 0.0440 | 0.0585 | 24% |
| Fr–Pd | 3.881 | 1 | 0.0036 | 0.0095 | 0.0181 | 0.0269 | 0.0402 | 0.0536 | 24% |
| Fr–Pd | 3.888 | 1 | 0.0037 | 0.0100 | 0.0192 | 0.0286 | 0.0427 | 0.0568 | 23% |

Where a shell is narrow, a measurement sees its thermal σ² and the static variance of its lengths added together. By kind, and split at any gap of over 0.2 Å, these are:

| Pair | Contacts in the primitive cell | Mean length (Å) | Static variance (Å²) | Thermal σ² at 20 K (Å²) | At 300 K | Range of lengths (Å) | Range of σ² at 300 K |
| --- | --- | --- | --- | --- | --- | --- | --- |
| Pd–Pd | 30 | 2.675 | 0.0009 | 0.0019 | 0.0059 | 2.617 to 2.736 | 0.0045 to 0.0082 |
| Fr–Pd | 32 | 3.547 | 0.0336 | 0.0036 | 0.0270 | 3.256 to 3.888 | 0.0134 to 0.0472 |

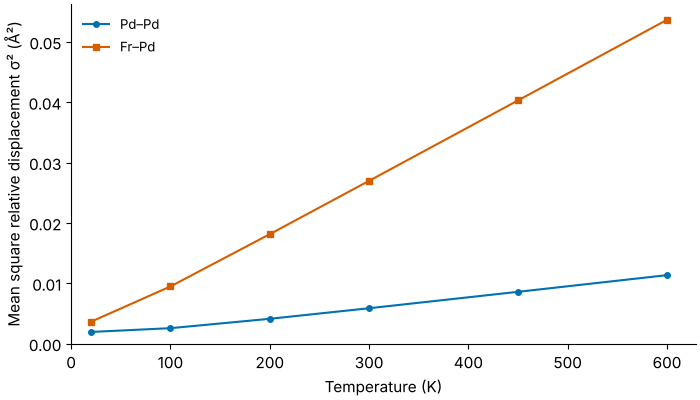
The mean σ² of each kind of near contact in S57. A stiff bond has a small value that rises slowly.

#### Pair distribution

Every pair within 13.5 Å adds a Gaussian of variance σ² at its distance. With ρᵢⱼ(r) the pairs of two elements per Å and per atom, each counted from both of its atoms, ρ the atoms per Å³ and w an element's weight, G(r) = Σ wᵢ·wⱼ·ρᵢⱼ(r)/(⟨w⟩²·r) − 4πr·ρ. Here ρ = 1/36.306. For X-rays w is taken as the atomic number. At 300 K, in 1/Å²:

| r (Å) | X-rays |
| --- | --- |
| 1.20 | −0.42 |
| 1.30 | −0.45 |
| 1.40 | −0.48 |
| 1.50 | −0.52 |
| 1.60 | −0.55 |
| 1.70 | −0.59 |
| 1.80 | −0.62 |
| 1.90 | −0.66 |
| 2.00 | −0.69 |
| 2.10 | −0.73 |
| 2.20 | −0.76 |
| 2.30 | −0.80 |
| 2.40 | −0.82 |
| 2.50 | −0.48 |
| 2.60 | 1.83 |
| 2.70 | 2.64 |
| 2.80 | 0.10 |
| 2.90 | −0.88 |
| 3.00 | −0.96 |
| 3.10 | −0.72 |
| 3.20 | −0.15 |
| 3.30 | 0.47 |
| 3.40 | 0.77 |
| 3.50 | 0.68 |
| 3.60 | 0.36 |
| 3.70 | 0.00 |
| 3.80 | −0.30 |
| 3.90 | −0.54 |
| 4.00 | −0.66 |
| 4.10 | −0.59 |
| 4.20 | −0.34 |
| 4.30 | 0.03 |
| 4.40 | 0.52 |
| 4.50 | 1.10 |
| 4.60 | 1.49 |
| 4.70 | 1.08 |
| 4.80 | 0.48 |
| 4.90 | 0.22 |
| 5.00 | 0.10 |
| 5.10 | 0.34 |
| 5.20 | 0.83 |
| 5.30 | 0.82 |
| 5.40 | 0.48 |
| 5.50 | 0.24 |
| 5.60 | 0.03 |
| 5.70 | −0.34 |
| 5.80 | −0.73 |
| 5.90 | −0.98 |
| 6.00 | −1.02 |
| 6.10 | −0.84 |
| 6.20 | −0.63 |
| 6.30 | −0.61 |
| 6.40 | −0.78 |
| 6.50 | −0.94 |
| 6.60 | −0.97 |
| 6.70 | −0.72 |
| 6.80 | −0.10 |
| 6.90 | 0.63 |
| 7.00 | 0.91 |
| 7.10 | 0.44 |
| 7.20 | −0.16 |
| 7.30 | −0.35 |
| 7.40 | −0.31 |
| 7.50 | −0.24 |
| 7.60 | −0.12 |
| 7.70 | 0.22 |
| 7.80 | 0.69 |
| 7.90 | 0.83 |
| 8.00 | 0.60 |

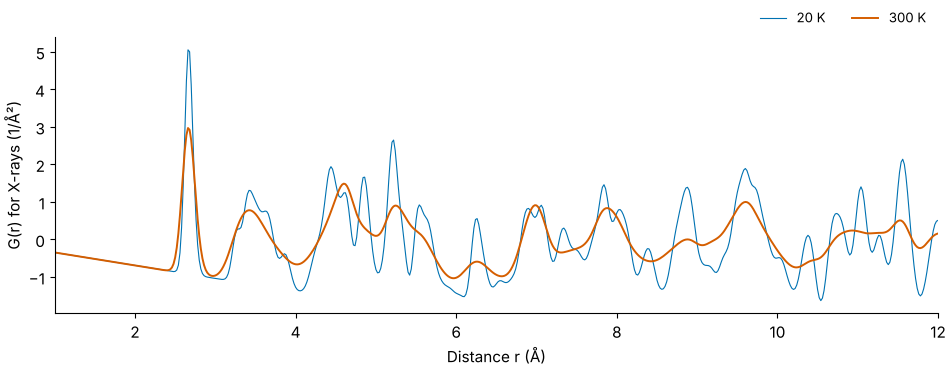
The reduced pair distribution function of S57 at 20 and 300 K, weighted for X-rays. The peaks' widths come from harmonic vibration alone, with no instrument's blur.

#### Kinetic energies and isotopes

An atom's kinetic energy K is half of its share of every mode's energy, and its mean force constant is its mass times its mean square angular frequency. K exceeds the classical 3kT/2 by an amount that, when hot, goes as the force constant over the mass, so among one element's sites the stiffest draws the heavy isotopes most. Modes too soft to count elsewhere are given their classical energy here. For a nominal isotope one unit heavier than the element's mean mass m, whether or not it has one, ln β = (K/kT − 3/2)/(m + 1), to first order in the mass. For the first site below at 300 K that is (40.231/25.852 − 1.5)/(106.42 + 1) = 0.52×10⁻³. Between two phases at equilibrium the difference of their 1000 ln β is the vibrational part of the fractionation, per thousand. In the heaviest elements the nucleus's size matters more.

| Element | Atoms | Nearest neighbour (Å) | K at 20 K (meV) | K at 300 K | K at 600 K | Force constant (N/m) | 1000 ln β at 300 K | At 600 K |
| --- | --- | --- | --- | --- | --- | --- | --- | --- |
| Pd | 1 | 2.642 | 11.948 | 40.231 | 78.289 | 124 | 0.52 | 0.13 |
| Pd | 1 | 2.617 | 11.747 | 40.287 | 78.319 | 129 | 0.54 | 0.14 |
| Pd | 1 | 2.649 | 11.893 | 40.222 | 78.284 | 123 | 0.52 | 0.13 |
| Pd | 1 | 2.643 | 11.533 | 40.116 | 78.231 | 114 | 0.48 | 0.12 |
| Pd | 1 | 2.649 | 11.500 | 40.098 | 78.221 | 113 | 0.48 | 0.12 |
| Pd | 1 | 2.642 | 11.500 | 40.113 | 78.229 | 114 | 0.48 | 0.12 |
| Pd | 1 | 2.649 | 11.525 | 40.107 | 78.226 | 113 | 0.48 | 0.12 |
| Pd | 1 | 2.643 | 11.925 | 40.229 | 78.288 | 124 | 0.52 | 0.13 |
| Pd | 1 | 2.649 | 11.900 | 40.227 | 78.287 | 124 | 0.52 | 0.13 |
| Pd | 1 | 2.617 | 11.773 | 40.288 | 78.319 | 129 | 0.54 | 0.14 |
| Fr | 1 | 3.385 | 4.926 | 38.989 | 77.662 | 37 | 0.04 | 0.01 |
| Fr | 1 | 3.266 | 4.948 | 38.993 | 77.664 | 38 | 0.04 | 0.01 |
| Fr | 1 | 3.376 | 4.892 | 38.987 | 77.661 | 37 | 0.04 | 0.01 |
| Fr | 1 | 3.271 | 4.987 | 38.995 | 77.665 | 38 | 0.04 | 0.01 |
| Fr | 1 | 3.256 | 5.084 | 39.006 | 77.670 | 40 | 0.04 | 0.01 |
| Fr | 1 | 3.261 | 5.128 | 39.008 | 77.671 | 41 | 0.04 | 0.01 |

### Limits

As a test, six supercells were drawn from the harmonic phonons' own distribution of displacements, with zero-point motion. This is the rms force that the harmonic constants miss in them, as a share of the whole, at the first of 100, 300 and 600 K where it passes 40%. A large share need not shift an element's mean frequency much.

| T (K) | All atoms of S57 | Pd | Fr |
| --- | --- | --- | --- |
| 100 | 22% | 18% | 41% |
| 600 | 43% | 39% | 63% |

The motion is harmonic, so the peaks are symmetric. These values have no error bar of their own. In S57 43% of the rms force at 600 K isn't harmonic, so its values at that temperature and above are rough. For Fr in S57 41% of the rms force isn't harmonic at 100 K, so that element's motion is rough from there. No neutron scattering length is tabulated for Fr in pymatgen, so no G(r) is given for neutrons.

## Optical properties of Fr3Pd5 in polymorph S57

It is one ordered structure, in space group P1.

#### Set-up

The cell has 16 atoms, and these vectors in Å, which fix the axes x, y and z and all fractional coordinates: a₁ = (5.2273, 0.1831, 0.0334); a₂ = (-0.3002, 9.4776, -0.0599); a₃ = (-1.5597, -0.4954, 11.4171). The ground state is that of r²SCAN+rVV10 in VASP, at 600 eV on a 7×4×3 mesh, with 234 valence electrons.

```
       N       E                     dE             d eps       ncg     rms          rms(c)
DAV:   1    -0.582209417050E+03   -0.58221E+03   -0.52220E+00 16784   0.186E+01    0.474E+00
DAV:   2    -0.582735316536E+03   -0.52590E+00   -0.86873E+00 19232   0.287E+01    0.782E+00
DAV:   3    -0.581832520478E+03    0.90280E+00   -0.26910E+00 17696   0.165E+01    0.264E+00
DAV:   4    -0.581874436324E+03   -0.41916E-01   -0.72131E-01 19856   0.608E+00    0.169E+00
DAV:   5    -0.581871536971E+03    0.28994E-02   -0.10892E-01 17968   0.289E+00    0.838E-01
DAV:   6    -0.581874193158E+03   -0.26562E-02   -0.59022E-02 18464   0.290E+00    0.693E-01
DAV:   7    -0.581869421029E+03    0.47721E-02   -0.26962E-02 18912   0.195E+00    0.327E-01
DAV:   8    -0.581869982471E+03   -0.56144E-03   -0.71384E-03 21232   0.585E-01    0.171E-01
DAV:   9    -0.581869947473E+03    0.34998E-04   -0.13466E-03 19712   0.427E-01    0.903E-02
DAV:  10    -0.581869968544E+03   -0.21071E-04   -0.42431E-04 19704   0.231E-01    0.538E-02
DAV:  11    -0.581869969015E+03   -0.47131E-06   -0.13964E-04 16728   0.132E-01    0.215E-02
DAV:  12    -0.581869973144E+03   -0.41293E-05   -0.26288E-05 10184   0.589E-02
   1 F= -.58186997E+03 E0= -.58184905E+03  d E =-.418446E-01
```

Its density was then held while many empty bands were found on other meshes. ε₂ is the sum of the squared dipoles of all the vertical transitions at each energy, broadened by Gaussians of 0.2 eV, and ε₁ follows from it by the Kramers–Kronig relation. This treats electrons and holes as independent, so it has no excitons, no local fields and no transitions that need a phonon. These are the optical run's main settings.

```
ENCUT = 600
NBANDS = 284
ISMEAR = 0
SIGMA = 0.2
METAGGA = R2SCAN
LUSE_VDW = True
BPARAM = 11.95
CPARAM = 0.0093
ICHARG = 11
LOPTICS = True
OMEGAMAX = 120
NEDOS = 12001
CSHIFT = 0.01
```

#### Convergence

Bands cross the Fermi level, so there is no gap, and the free electrons screen light with a plasma energy ωp, which their velocities at the Fermi level set. The run has no spin. Magnetic order or a larger cell, which it doesn't allow, could open a gap. A run is complete up to its top band's lowest level, measured from the Fermi level, and VASP rounds the number of bands up to suit its processors.

On the 6×3×3 mesh VASP gives this tensor of ωp², in eV²:

```
 plasma frequency squared (from intraband transitions)
      27.358       0.899       2.615
       0.899       1.056      -0.598
       2.615      -0.598      15.055
```

On the 6×4×3 mesh VASP gives this tensor of ωp², in eV²:

```
 plasma frequency squared (from intraband transitions)
      25.363       0.655       3.538
       0.655       1.096      -0.527
       3.538      -0.527      14.012
```

On the 7×4×3 mesh VASP gives this tensor of ωp², in eV²:

```
 plasma frequency squared (from intraband transitions)
      12.195       0.363       0.477
       0.363       1.658      -0.620
       0.477      -0.620      15.355
```

| Mesh | Distinct points | Bands | Complete to (eV) | ωp² along x (eV²) | Along y | Along z |
| --- | --- | --- | --- | --- | --- | --- |
| 6×3×3 | 28 | 288 | 20.29 | 27.36 | 1.06 | 15.05 |
| 6×4×3 | 38 | 288 | 20.16 | 25.36 | 1.10 | 14.01 |
| 7×4×3 | 43 | 288 | 20.17 | 12.20 | 1.66 | 15.36 |

A metal's sums are rough, so the meshes are averaged. The free electrons add −ωp² / (ω (ω + iγ)) to the tensor, with an assumed damping γ of 0.1 eV. VASP's mean ωp² is 12.572 eV², whose root is 3.55 eV.

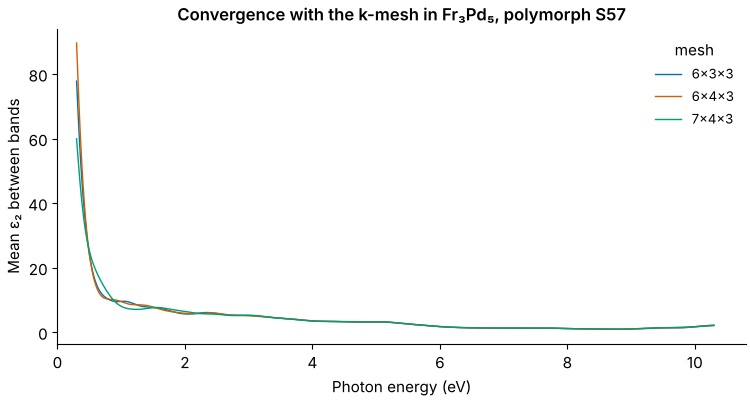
The mean ε₂ of transitions between bands on each k-mesh, as calculated, with no shift and no further smoothing.

#### The spectrum

 These are rows of VASP's imaginary part, every 0.1 eV and then every 0.5, on the 7×4×3 mesh, which has only the transitions between bands.

```
  frequency dependent IMAGINARY DIELECTRIC FUNCTION (independent particle, no local field effects) density-density
     E(ev)      X         Y         Z
    0.100000  101.802207   13.671201   86.206254
    0.200000  119.547097   19.820801  107.123703
    0.300000   79.729380   19.554066   80.501419
    0.400000   43.663465   17.348511   50.930840
    0.500000   26.945268   14.580044   34.314464
    0.600000   19.709701   11.503326   26.469368
    0.700000   15.533107    9.100067   20.988168
    0.800000   12.381372    7.370104   16.187170
    0.900000    9.866870    5.748046   12.939940
    1.000000    8.498116    4.414993   11.148473
    1.100000    8.220490    3.710943   10.071132
    1.200000    8.366134    3.568743    9.349248
    1.300000    8.666128    3.708221    8.993056
    1.400000    9.160628    3.939708    9.002521
    1.500000    9.638597    4.188688    9.047466
    1.600000    9.826869    4.375180    8.726923
    1.700000    9.578951    4.519670    8.071395
    1.800000    8.940141    4.715429    7.465386
    1.900000    8.159741    4.930295    7.083300
    2.000000    7.415125    5.101830    6.761013
    2.100000    6.732749    5.312262    6.301890
    2.200000    6.183231    5.676909    5.676150
    2.300000    5.848967    6.161755    5.086761
    2.400000    5.628353    6.553646    4.763839
    2.500000    5.328567    6.657794    4.702510
    2.600000    4.900423    6.569484    4.690246
    2.700000    4.468549    6.576610    4.573775
    2.800000    4.211973    6.793015    4.437370
    2.900000    4.161785    7.066593    4.396551
    3.000000    4.144178    7.233062    4.373907
    3.100000    4.021572    7.263317    4.228826
    3.200000    3.830249    7.143223    3.948244
    3.300000    3.687357    6.842166    3.652059
    3.400000    3.671401    6.396550    3.462601
    3.500000    3.725320    5.901659    3.371636
    3.600000    3.722986    5.450382    3.293219
    3.700000    3.641473    5.090133    3.187820
    3.800000    3.533429    4.817797    3.057625
    3.900000    3.403719    4.614726    2.910222
    4.000000    3.238080    4.486680    2.760472
    4.100000    3.054510    4.452858    2.631196
    4.200000    2.888593    4.516805    2.541862
    4.300000    2.755303    4.674457    2.487734
    4.400000    2.626904    4.902865    2.430072
    4.500000    2.472602    5.136411    2.316165
    4.600000    2.287682    5.333382    2.131442
    4.700000    2.087290    5.539935    1.927367
    4.800000    1.895835    5.823134    1.763571
    4.900000    1.732191    6.179945    1.649752
    5.000000    1.601199    6.516422    1.560171
    5.100000    1.491769    6.674347    1.470063
    5.200000    1.399885    6.547565    1.372514
    5.300000    1.340628    6.191882    1.279668
    5.400000    1.310160    5.729245    1.205063
    5.500000    1.280989    5.231810    1.147744
    5.600000    1.243775    4.769971    1.103076
    5.700000    1.200185    4.376402    1.071248
    5.800000    1.139832    3.986510    1.049854
    5.900000    1.067019    3.573316    1.034724
    6.000000    1.011313    3.194751    1.025349
    6.100000    0.986552    2.881353    1.018530
    6.200000    0.976852    2.622313    1.010423
    6.300000    0.964721    2.418537    1.003928
    6.400000    0.947706    2.269135    0.999444
    6.500000    0.936710    2.150839    0.993077
    6.600000    0.939319    2.049451    0.987563
    6.700000    0.950263    1.971700    0.985872
    6.800000    0.964445    1.919443    0.980909
    6.900000    0.981323    1.891098    0.964718
    7.000000    1.000220    1.881164    0.941356
    7.100000    1.022854    1.868303    0.928418
    7.200000    1.047081    1.843115    0.938521
    7.300000    1.062232    1.825892    0.961039
    7.400000    1.065934    1.828998    0.973667
    7.500000    1.070646    1.835333    0.965896
    7.600000    1.080557    1.824307    0.947092
    7.700000    1.078557    1.781854    0.932955
    7.800000    1.054043    1.699650    0.929413
    7.900000    1.023092    1.594646    0.930983
    8.000000    1.001536    1.495350    0.926159
    8.100000    0.983247    1.410000    0.907578
    8.200000    0.959867    1.337953    0.880827
    8.300000    0.936341    1.281235    0.858859
    8.400000    0.917861    1.235614    0.849172
    8.500000    0.899285    1.196750    0.848535
    8.600000    0.875509    1.164360    0.852444
    8.700000    0.856122    1.132426    0.868879
    8.800000    0.858290    1.092390    0.911982
    8.900000    0.887749    1.051064    0.976522
    9.000000    0.942822    1.031231    1.041623
    9.100000    1.027128    1.050099    1.105687
    9.200000    1.133290    1.108033    1.181541
    9.300000    1.235735    1.191593    1.260014
    9.400000    1.320529    1.282400    1.313761
    9.500000    1.393016    1.364805    1.339680
    9.600000    1.450053    1.420602    1.373438
    9.700000    1.486245    1.442183    1.456944
    9.800000    1.536061    1.444973    1.592954
    9.900000    1.644221    1.442537    1.737568
   10.000000    1.809224    1.441387    1.852904
   10.100000    2.022571    1.452896    1.943148
   10.200000    2.282866    1.483279    2.036911
   10.300000    2.512371    1.533777    2.163279
   10.500000    2.448365    1.674902    2.498797
   11.000000    2.389854    2.204410    2.290185
   11.500000    2.628663    2.131717    3.049989
   12.000000    2.521832    1.902505    2.556044
   12.500000    2.122639    1.952740    2.210533
   13.000000    1.896062    2.048111    1.976702
   13.500000    1.615041    1.625605    1.737789
   14.000000    1.678293    1.502357    1.825005
   14.500000    1.659347    1.442062    1.610840
   15.000000    1.819063    1.496281    1.607294
   15.500000    1.800367    1.469392    1.581325
   16.000000    1.508221    1.335812    1.513993
   16.500000    1.298545    1.241521    1.485663
   17.000000    1.212050    1.050113    1.195724
   17.500000    1.169794    1.028681    1.120227
   18.000000    1.184233    1.064190    0.979067
   18.500000    1.104990    1.053807    1.071448
   19.000000    1.058568    0.937295    1.127215
   19.500000    0.955047    0.860487    0.915281
   20.000000    0.931222    0.816770    0.927272
```

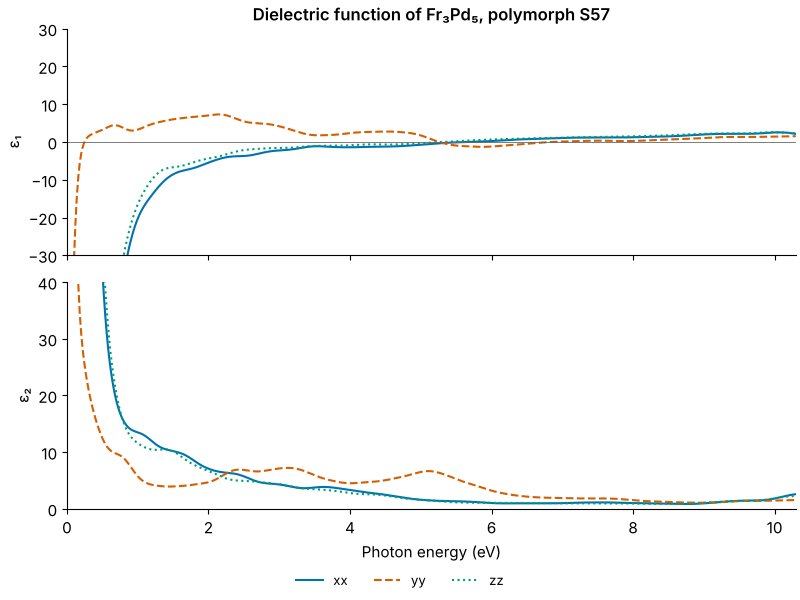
The real (top) and imaginary (bottom) diagonal parts of the dielectric tensor from independent transitions in r²SCAN+rVV10, with the free electrons' term. It is drawn from 0.1 eV, with the scales cut.

The table gives the tensor that results, in the axes above, each value as a mean over 0.02 eV. The complex index is n + ik = √ε, the absorption coefficient is α = 4πk/λ, and the reflectance face on is |(√ε − 1)/(√ε + 1)|². In the table n, k and α are those of the mean of the tensor's diagonal, and R is the mean over its three principal polarisations.

| Energy (eV) | ε₁ xx | ε₁ yy | ε₁ zz | ε₂ xx | ε₂ yy | ε₂ zz | n | k | α (1/µm) | R (%) |
| --- | --- | --- | --- | --- | --- | --- | --- | --- | --- | --- |
| 0.2 | -399.28 | -3.24 | -244.88 | 381.30 | 31.13 | 307.23 | 7.310 | 16.408 | 33.26 | 82.4 |
| 0.3 | -248.28 | 1.42 | -164.15 | 171.76 | 21.40 | 159.96 | 4.670 | 12.602 | 38.32 | 79.1 |
| 0.4 | -161.17 | 2.44 | -117.58 | 79.90 | 16.03 | 85.69 | 3.009 | 10.058 | 40.78 | 77.0 |
| 0.5 | -104.96 | 3.21 | -82.88 | 42.23 | 12.47 | 48.16 | 2.110 | 8.124 | 41.17 | 75.0 |
| 0.6 | -70.89 | 4.11 | -58.38 | 26.33 | 10.45 | 29.58 | 1.659 | 6.669 | 40.55 | 73.0 |
| 0.7 | -49.49 | 4.40 | -41.68 | 18.94 | 9.70 | 20.18 | 1.460 | 5.572 | 39.54 | 71.4 |
| 0.8 | -35.51 | 3.70 | -30.13 | 15.49 | 8.96 | 15.24 | 1.392 | 4.752 | 38.53 | 69.4 |
| 0.9 | -26.26 | 3.04 | -22.05 | 14.02 | 7.41 | 12.77 | 1.383 | 4.123 | 37.61 | 65.7 |
| 1.0 | -20.32 | 3.26 | -16.56 | 13.48 | 5.74 | 11.57 | 1.413 | 3.634 | 36.83 | 61.0 |
| 1.1 | -16.67 | 4.02 | -12.76 | 12.90 | 4.69 | 10.84 | 1.456 | 3.255 | 36.29 | 57.1 |
| 1.2 | -14.06 | 4.73 | -9.97 | 11.93 | 4.23 | 10.44 | 1.504 | 2.948 | 35.86 | 54.3 |
| 1.3 | -11.76 | 5.25 | -8.04 | 11.00 | 4.02 | 10.42 | 1.568 | 2.704 | 35.62 | 51.8 |
| 1.4 | -9.87 | 5.65 | -7.04 | 10.47 | 3.92 | 10.47 | 1.635 | 2.535 | 35.97 | 50.0 |
| 1.5 | -8.57 | 5.99 | -6.69 | 10.17 | 3.93 | 10.14 | 1.667 | 2.423 | 36.83 | 49.1 |
| 1.6 | -7.79 | 6.25 | -6.42 | 9.84 | 4.00 | 9.34 | 1.661 | 2.326 | 37.73 | 48.6 |
| 1.7 | -7.34 | 6.48 | -5.93 | 9.27 | 4.11 | 8.45 | 1.636 | 2.223 | 38.31 | 48.2 |
| 1.8 | -6.87 | 6.66 | -5.33 | 8.45 | 4.27 | 7.72 | 1.614 | 2.110 | 38.49 | 47.6 |
| 1.9 | -6.20 | 6.82 | -4.79 | 7.66 | 4.44 | 7.16 | 1.609 | 1.995 | 38.42 | 46.8 |
| 2.0 | -5.47 | 7.04 | -4.38 | 7.07 | 4.68 | 6.67 | 1.623 | 1.890 | 38.32 | 46.0 |
| 2.1 | -4.80 | 7.26 | -4.02 | 6.67 | 5.15 | 6.13 | 1.656 | 1.806 | 38.43 | 45.2 |
| 2.2 | -4.25 | 7.24 | -3.57 | 6.44 | 5.86 | 5.58 | 1.698 | 1.754 | 39.11 | 44.3 |
| 2.3 | -3.91 | 6.79 | -3.01 | 6.30 | 6.54 | 5.17 | 1.727 | 1.739 | 40.53 | 43.2 |
| 2.4 | -3.78 | 6.09 | -2.50 | 6.10 | 6.89 | 4.98 | 1.722 | 1.740 | 42.32 | 42.2 |
| 2.5 | -3.71 | 5.45 | -2.15 | 5.72 | 6.85 | 4.92 | 1.687 | 1.727 | 43.77 | 41.3 |
| 2.6 | -3.51 | 5.09 | -1.95 | 5.20 | 6.66 | 4.85 | 1.651 | 1.688 | 44.48 | 40.5 |
| 2.7 | -3.13 | 4.96 | -1.82 | 4.76 | 6.58 | 4.73 | 1.637 | 1.637 | 44.79 | 39.6 |
| 2.8 | -2.71 | 4.83 | -1.70 | 4.51 | 6.71 | 4.60 | 1.646 | 1.602 | 45.47 | 38.6 |
| 2.9 | -2.41 | 4.57 | -1.62 | 4.40 | 6.93 | 4.48 | 1.651 | 1.596 | 46.90 | 37.9 |
| 3.0 | -2.25 | 4.15 | -1.59 | 4.28 | 7.11 | 4.33 | 1.635 | 1.602 | 48.72 | 37.6 |
| 3.1 | -2.11 | 3.64 | -1.57 | 4.08 | 7.21 | 4.11 | 1.599 | 1.604 | 50.40 | 37.4 |
| 3.2 | -1.91 | 3.04 | -1.48 | 3.83 | 7.15 | 3.84 | 1.553 | 1.590 | 51.58 | 36.8 |
| 3.3 | -1.61 | 2.46 | -1.31 | 3.65 | 6.88 | 3.63 | 1.511 | 1.561 | 52.22 | 35.4 |
| 3.4 | -1.30 | 2.01 | -1.14 | 3.64 | 6.43 | 3.51 | 1.481 | 1.528 | 52.67 | 33.8 |
| 3.5 | -1.14 | 1.79 | -1.04 | 3.76 | 5.90 | 3.46 | 1.457 | 1.501 | 53.23 | 32.6 |
| 3.6 | -1.16 | 1.77 | -1.01 | 3.84 | 5.44 | 3.38 | 1.430 | 1.477 | 53.87 | 32.0 |
| 3.7 | -1.27 | 1.83 | -1.00 | 3.81 | 5.09 | 3.26 | 1.398 | 1.450 | 54.38 | 31.8 |
| 3.8 | -1.36 | 1.93 | -0.99 | 3.67 | 4.81 | 3.12 | 1.366 | 1.416 | 54.52 | 31.5 |
| 3.9 | -1.40 | 2.11 | -0.96 | 3.49 | 4.59 | 2.94 | 1.340 | 1.371 | 54.18 | 31.1 |
| 4.0 | -1.40 | 2.34 | -0.88 | 3.30 | 4.50 | 2.76 | 1.331 | 1.324 | 53.67 | 30.6 |
| 4.1 | -1.38 | 2.52 | -0.76 | 3.11 | 4.55 | 2.64 | 1.334 | 1.286 | 53.44 | 30.1 |
| 4.2 | -1.33 | 2.61 | -0.66 | 2.93 | 4.64 | 2.58 | 1.341 | 1.261 | 53.70 | 29.7 |
| 4.3 | -1.28 | 2.67 | -0.63 | 2.79 | 4.73 | 2.54 | 1.344 | 1.247 | 54.35 | 29.5 |
| 4.4 | -1.26 | 2.73 | -0.66 | 2.64 | 4.85 | 2.47 | 1.341 | 1.237 | 55.16 | 29.7 |
| 4.5 | -1.23 | 2.76 | -0.70 | 2.46 | 5.03 | 2.33 | 1.334 | 1.227 | 55.95 | 30.1 |
| 4.6 | -1.19 | 2.74 | -0.70 | 2.27 | 5.27 | 2.13 | 1.327 | 1.215 | 56.65 | 30.4 |
| 4.7 | -1.12 | 2.64 | -0.63 | 2.07 | 5.54 | 1.94 | 1.322 | 1.204 | 57.37 | 30.3 |
| 4.8 | -1.01 | 2.47 | -0.52 | 1.88 | 5.83 | 1.78 | 1.321 | 1.197 | 58.24 | 29.9 |
| 4.9 | -0.87 | 2.20 | -0.41 | 1.71 | 6.16 | 1.67 | 1.323 | 1.201 | 59.66 | 29.2 |
| 5.0 | -0.71 | 1.74 | -0.31 | 1.58 | 6.49 | 1.57 | 1.316 | 1.221 | 61.90 | 28.5 |
| 5.1 | -0.56 | 1.08 | -0.23 | 1.49 | 6.64 | 1.49 | 1.285 | 1.248 | 64.48 | 27.7 |
| 5.2 | -0.42 | 0.37 | -0.15 | 1.42 | 6.52 | 1.39 | 1.234 | 1.261 | 66.48 | 26.9 |
| 5.3 | -0.29 | -0.23 | -0.06 | 1.38 | 6.19 | 1.29 | 1.176 | 1.255 | 67.43 | 25.8 |
| 5.4 | -0.19 | -0.67 | 0.05 | 1.35 | 5.74 | 1.19 | 1.119 | 1.233 | 67.50 | 24.5 |
| 5.5 | -0.11 | -0.95 | 0.18 | 1.32 | 5.25 | 1.12 | 1.069 | 1.199 | 66.86 | 23.3 |
| 5.6 | -0.05 | -1.10 | 0.30 | 1.29 | 4.78 | 1.08 | 1.030 | 1.159 | 65.76 | 22.1 |
| 5.7 | 0.00 | -1.19 | 0.41 | 1.23 | 4.39 | 1.06 | 0.996 | 1.119 | 64.65 | 21.2 |
| 5.8 | 0.06 | -1.27 | 0.50 | 1.16 | 4.00 | 1.05 | 0.961 | 1.078 | 63.35 | 20.4 |
| 5.9 | 0.14 | -1.29 | 0.58 | 1.07 | 3.59 | 1.04 | 0.928 | 1.025 | 61.27 | 19.4 |
| 6.0 | 0.25 | -1.21 | 0.65 | 1.00 | 3.20 | 1.04 | 0.907 | 0.962 | 58.48 | 18.1 |
| 6.1 | 0.38 | -1.07 | 0.71 | 0.96 | 2.88 | 1.03 | 0.903 | 0.899 | 55.59 | 16.7 |
| 6.2 | 0.49 | -0.92 | 0.77 | 0.94 | 2.63 | 1.03 | 0.909 | 0.843 | 52.97 | 15.4 |
| 6.3 | 0.59 | -0.76 | 0.82 | 0.95 | 2.42 | 1.02 | 0.921 | 0.794 | 50.70 | 14.3 |
| 6.4 | 0.67 | -0.60 | 0.87 | 0.96 | 2.26 | 1.00 | 0.938 | 0.751 | 48.69 | 13.2 |
| 6.5 | 0.74 | -0.44 | 0.93 | 0.96 | 2.14 | 1.00 | 0.957 | 0.712 | 46.93 | 12.2 |
| 6.6 | 0.80 | -0.29 | 0.98 | 0.96 | 2.04 | 1.00 | 0.980 | 0.681 | 45.56 | 11.3 |
| 6.7 | 0.86 | -0.16 | 1.02 | 0.96 | 1.98 | 1.01 | 1.002 | 0.656 | 44.57 | 10.5 |
| 6.8 | 0.93 | -0.05 | 1.05 | 0.96 | 1.94 | 1.00 | 1.022 | 0.635 | 43.78 | 9.9 |
| 6.9 | 1.00 | 0.05 | 1.08 | 0.96 | 1.91 | 0.98 | 1.042 | 0.617 | 43.14 | 9.3 |
| 7.0 | 1.07 | 0.11 | 1.12 | 0.98 | 1.89 | 0.96 | 1.062 | 0.602 | 42.71 | 8.9 |
| 7.1 | 1.12 | 0.16 | 1.17 | 1.02 | 1.87 | 0.94 | 1.081 | 0.591 | 42.50 | 8.7 |
| 7.2 | 1.15 | 0.22 | 1.22 | 1.06 | 1.83 | 0.94 | 1.098 | 0.582 | 42.50 | 8.5 |
| 7.3 | 1.17 | 0.28 | 1.27 | 1.09 | 1.81 | 0.95 | 1.113 | 0.578 | 42.76 | 8.3 |
| 7.4 | 1.17 | 0.32 | 1.30 | 1.11 | 1.81 | 0.95 | 1.123 | 0.576 | 43.17 | 8.2 |
| 7.5 | 1.18 | 0.34 | 1.33 | 1.12 | 1.82 | 0.95 | 1.130 | 0.573 | 43.58 | 8.1 |
| 7.6 | 1.18 | 0.33 | 1.36 | 1.12 | 1.82 | 0.95 | 1.132 | 0.571 | 43.98 | 8.2 |
| 7.7 | 1.17 | 0.29 | 1.40 | 1.10 | 1.79 | 0.95 | 1.129 | 0.566 | 44.21 | 8.2 |
| 7.8 | 1.18 | 0.26 | 1.42 | 1.07 | 1.72 | 0.95 | 1.122 | 0.554 | 43.80 | 8.1 |
| 7.9 | 1.21 | 0.25 | 1.45 | 1.03 | 1.62 | 0.93 | 1.118 | 0.533 | 42.68 | 7.9 |
| 8.0 | 1.25 | 0.27 | 1.48 | 1.00 | 1.50 | 0.92 | 1.122 | 0.508 | 41.20 | 7.5 |
| 8.1 | 1.29 | 0.33 | 1.52 | 0.98 | 1.41 | 0.90 | 1.132 | 0.483 | 39.69 | 6.9 |
| 8.2 | 1.33 | 0.40 | 1.57 | 0.95 | 1.33 | 0.88 | 1.147 | 0.461 | 38.33 | 6.5 |
| 8.3 | 1.38 | 0.47 | 1.62 | 0.94 | 1.28 | 0.87 | 1.164 | 0.442 | 37.21 | 6.0 |
| 8.4 | 1.43 | 0.54 | 1.68 | 0.92 | 1.23 | 0.86 | 1.182 | 0.425 | 36.18 | 5.7 |
| 8.5 | 1.48 | 0.60 | 1.75 | 0.89 | 1.19 | 0.86 | 1.201 | 0.407 | 35.08 | 5.4 |
| 8.6 | 1.55 | 0.68 | 1.82 | 0.86 | 1.14 | 0.86 | 1.225 | 0.389 | 33.95 | 5.1 |
| 8.7 | 1.64 | 0.76 | 1.90 | 0.84 | 1.11 | 0.88 | 1.255 | 0.374 | 33.00 | 5.0 |
| 8.8 | 1.76 | 0.84 | 1.99 | 0.84 | 1.08 | 0.90 | 1.290 | 0.365 | 32.54 | 4.9 |
| 8.9 | 1.88 | 0.93 | 2.08 | 0.88 | 1.06 | 0.96 | 1.328 | 0.364 | 32.79 | 5.1 |
| 9.0 | 1.98 | 1.04 | 2.15 | 0.95 | 1.06 | 1.03 | 1.365 | 0.371 | 33.80 | 5.3 |
| 9.1 | 2.07 | 1.14 | 2.21 | 1.04 | 1.08 | 1.11 | 1.399 | 0.385 | 35.53 | 5.6 |
| 9.2 | 2.13 | 1.24 | 2.25 | 1.15 | 1.13 | 1.20 | 1.427 | 0.407 | 37.95 | 6.1 |
| 9.3 | 2.15 | 1.30 | 2.26 | 1.25 | 1.21 | 1.29 | 1.446 | 0.433 | 40.80 | 6.5 |
| 9.4 | 2.15 | 1.33 | 2.24 | 1.34 | 1.29 | 1.37 | 1.455 | 0.457 | 43.52 | 6.9 |
| 9.5 | 2.15 | 1.34 | 2.22 | 1.40 | 1.35 | 1.38 | 1.458 | 0.473 | 45.50 | 7.2 |
| 9.6 | 2.15 | 1.32 | 2.25 | 1.43 | 1.38 | 1.37 | 1.462 | 0.478 | 46.49 | 7.3 |
| 9.7 | 2.18 | 1.32 | 2.35 | 1.44 | 1.39 | 1.39 | 1.476 | 0.476 | 46.80 | 7.4 |
| 9.8 | 2.29 | 1.35 | 2.48 | 1.47 | 1.39 | 1.48 | 1.506 | 0.480 | 47.67 | 7.8 |
| 9.9 | 2.43 | 1.39 | 2.57 | 1.59 | 1.41 | 1.65 | 1.543 | 0.502 | 50.38 | 8.4 |
| 10.0 | 2.53 | 1.42 | 2.58 | 1.81 | 1.44 | 1.86 | 1.571 | 0.541 | 54.87 | 9.2 |
| 10.1 | 2.52 | 1.45 | 2.51 | 2.08 | 1.46 | 2.05 | 1.584 | 0.589 | 60.28 | 9.9 |
| 10.2 | 2.40 | 1.49 | 2.40 | 2.37 | 1.50 | 2.18 | 1.581 | 0.637 | 65.87 | 10.5 |
| 10.5 | 1.60 | 1.61 | 2.21 | 2.45 | 1.68 | 2.38 | 1.521 | 0.713 | 75.87 | 11.4 |
| 11.0 | 1.72 | 1.30 | 1.68 | 2.38 | 2.17 | 2.30 | 1.473 | 0.775 | 86.36 | 12.3 |
| 11.5 | 1.28 | 1.14 | 1.29 | 2.58 | 2.15 | 3.07 | 1.435 | 0.906 | 105.64 | 14.9 |
| 12.0 | 0.68 | 0.63 | 0.78 | 2.54 | 1.90 | 2.56 | 1.252 | 0.933 | 113.43 | 15.7 |
| 12.5 | 0.58 | 0.85 | 0.65 | 2.10 | 1.94 | 2.20 | 1.201 | 0.866 | 109.71 | 14.2 |
| 13.0 | 0.35 | 0.44 | 0.37 | 1.94 | 2.04 | 1.97 | 1.096 | 0.905 | 119.25 | 15.9 |
| 13.5 | 0.50 | 0.31 | 0.58 | 1.60 | 1.60 | 1.77 | 1.045 | 0.793 | 108.54 | 13.2 |
| 14.0 | 0.54 | 0.33 | 0.40 | 1.68 | 1.53 | 1.82 | 1.038 | 0.807 | 114.52 | 13.6 |
| 14.5 | 0.64 | 0.42 | 0.37 | 1.61 | 1.46 | 1.64 | 1.028 | 0.764 | 112.25 | 12.5 |
| 15.0 | 0.55 | 0.42 | 0.42 | 1.90 | 1.48 | 1.58 | 1.044 | 0.792 | 120.37 | 13.1 |
| 15.5 | 0.27 | 0.29 | 0.34 | 1.76 | 1.45 | 1.55 | 0.979 | 0.811 | 127.45 | 14.4 |
| 16.0 | 0.02 | 0.27 | 0.30 | 1.49 | 1.33 | 1.55 | 0.913 | 0.798 | 129.44 | 15.1 |
| 16.5 | 0.13 | 0.17 | 0.13 | 1.28 | 1.25 | 1.48 | 0.864 | 0.775 | 129.60 | 15.2 |
| 17.0 | 0.18 | 0.19 | 0.07 | 1.22 | 1.05 | 1.19 | 0.809 | 0.713 | 122.81 | 14.4 |
| 17.5 | 0.20 | 0.27 | 0.12 | 1.25 | 1.02 | 1.12 | 0.819 | 0.690 | 122.40 | 13.5 |
| 18.0 | 0.14 | 0.29 | 0.22 | 1.17 | 1.09 | 0.99 | 0.812 | 0.666 | 121.46 | 12.9 |
| 18.5 | 0.11 | 0.16 | 0.25 | 1.09 | 1.07 | 1.07 | 0.795 | 0.677 | 126.88 | 13.6 |
| 19.0 | 0.09 | 0.11 | 0.17 | 1.04 | 0.93 | 1.08 | 0.757 | 0.672 | 129.40 | 14.5 |
| 19.5 | 0.09 | 0.17 | 0.10 | 0.98 | 0.86 | 0.98 | 0.731 | 0.643 | 127.09 | 14.2 |
| 20.0 | 0.06 | 0.14 | 0.15 | 0.93 | 0.83 | 0.89 | 0.710 | 0.622 | 125.99 | 14.2 |

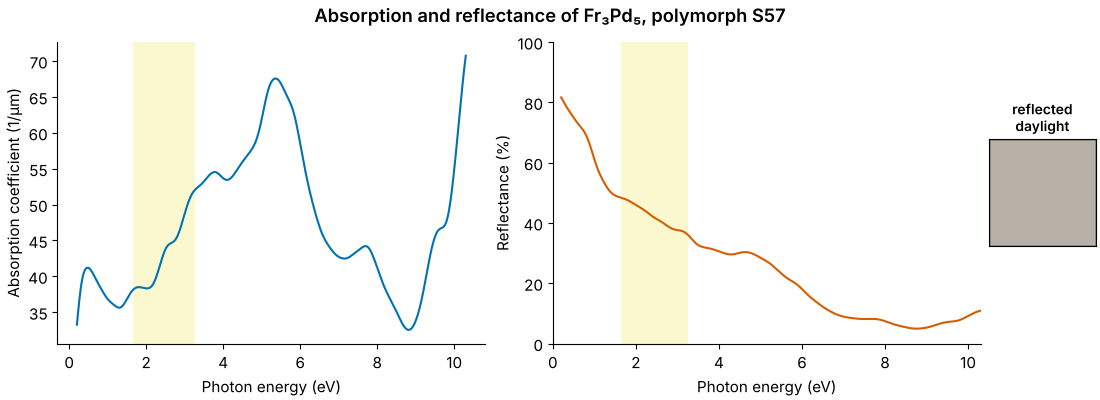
The absorption coefficient of the mean permittivity (left), and the reflectance face on as a mean over polarisations, smoothed by 0.05 eV (middle). Yellow marks the visible range. The square is the colour of reflected daylight.

Reflected daylight has the CIELAB coordinates L* 72, a* 1, b* 5, which is pale yellow.

#### Energy loss and films

A fast electron loses energy in proportion to −Im(1/ε), which peaks at a plasmon, where ε₁ passes through zero. A peak at which ε₁ stays far from zero comes from transitions between bands, and the main plasmon can lie above the range shown. Local fields, which are left out, move such peaks. The curve is highest near the end of its range, and isn't reliable there, since local fields can damp such a rise strongly and the calculated bands are running out.

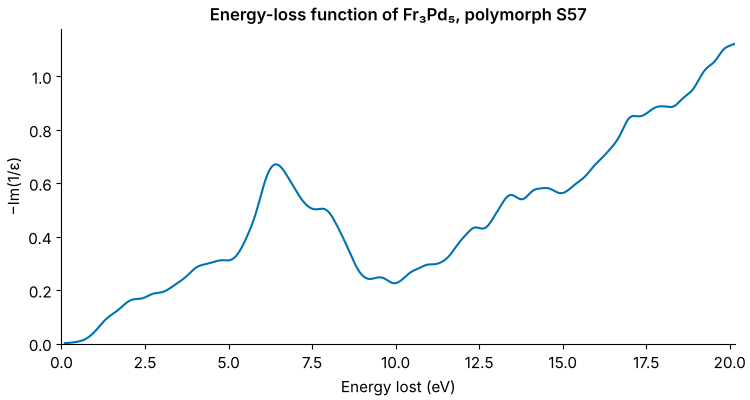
The loss function of the mean permittivity, as fast electrons would see it at small angles, smoothed by 0.1 eV.

| Peak (eV) | −Im(1/ε) | ε₁ there | ε₂ there |
| --- | --- | --- | --- |
| 6.42 | 0.67 | 0.33 | 1.40 |

A free-standing film of thickness d passes the share |(1 − r²) e^(iδ) / (1 − r² e^(2iδ))|² of the light, with r = (√ε − 1)/(√ε + 1) and δ = 2π √ε d/λ. The table gives it in %, for the mean permittivity.

| Wavelength (nm) | 5 nm | 20 nm | 50 nm |
| --- | --- | --- | --- |
| 193 | 80.3 | 43.5 | 11.2 |
| 248 | 68.8 | 28.0 | 5.0 |
| 355 | 70.0 | 30.0 | 6.9 |
| 405 | 69.2 | 29.6 | 7.5 |
| 486 | 71.2 | 32.1 | 9.3 |
| 589 | 74.3 | 36.3 | 11.9 |
| 656 | 74.8 | 36.6 | 11.8 |
| 1064 | 76.9 | 37.8 | 11.7 |
| 1550 | 74.9 | 30.9 | 7.4 |
| 2500 | 60.6 | 15.7 | 2.8 |

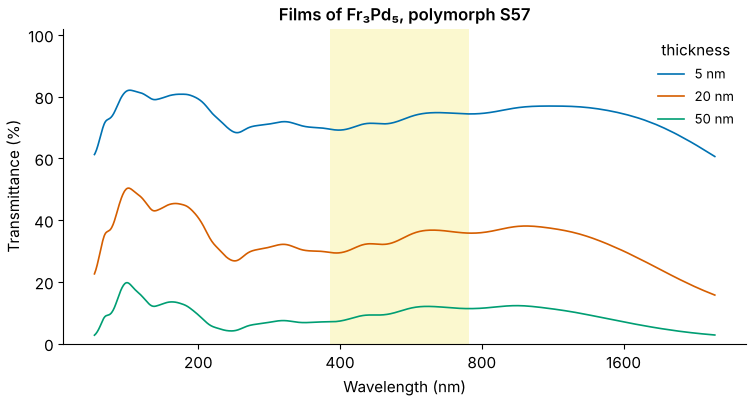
The transmittance of free-standing films of fine grains. Yellow marks the visible range.

#### Error bars

Each value was found again on each mesh alone. Its error bar is their standard deviation. The meshes are close to each other, and all have the same count along a₃, so that covers only part of the sampling's error, and not the smearing, the functional or the assumed damping.

|  | Value | 6×3×3 | 6×4×3 | 7×4×3 | ± |
| --- | --- | --- | --- | --- | --- |
| Plasma edge along x, where ε₁ first rises through zero (eV) | 5.69 | 5.96 | 5.91 | 5.24 | 0.40 |
| Plasma edge along y, where ε₁ first rises through zero (eV) | 0.25 | 0.21 | 0.20 | 0.33 | 0.08 |
| Plasma edge along z, where ε₁ first rises through zero (eV) | 5.36 | 5.39 | 5.37 | 5.31 | 0.04 |
| Plasma energy of the free electrons, as a root mean square (eV) | 3.55 | 3.81 | 3.67 | 3.12 | 0.36 |
| Least principal plasma energy (eV) | 1.10 | 1.00 | 1.02 | 1.27 | 0.15 |
| Greatest principal plasma energy (eV) | 4.72 | 5.28 | 5.14 | 3.93 | 0.74 |
| Reflectance at 450 nm (%) | 39.0 | 40.6 | 40.8 | 35.4 | 3.1 |
| Reflectance at 589 nm (%) | 45.1 | 47.0 | 46.5 | 41.9 | 2.8 |
| Reflectance at 1550 nm (%) | 69.4 | 71.4 | 70.2 | 65.9 | 2.9 |

#### Limits

The filling is smeared by 0.2 eV, which lowers the plasma energy of a band not much wider than that. The error bars don't cover it.

The plasma energy isn't converged with the k-mesh, and so neither is the infrared.

n, k, α, the loss function and the films use the plain mean of ε, which is rough wherever ε₁ has unlike signs along the axes.





Further known sources of error: the limited number of empty bands.

## Fermi surface and conduction of Fr3Pd5 (S57)

The bands are VASP's, in r²SCAN, with a Hubbard U where the polymorph has one.

The values are those of state S29, which stands for the polymorph.

The cell, in Å, is the one relaxed in r²SCAN+rVV10, with 16 atoms. Tensors are in its Cartesian frame.

```
    5.2285    -0.0446    -0.0196
    0.0270     9.4664    -0.0644
    1.5563     0.8434    11.3981
```

The density was found in r²SCAN without spin polarisation or U, in VASP, with plane waves to 500 eV on a 6×4×3 mesh. The levels were then calculated on a 14×8×6 mesh, at 340 distinct points, and BoltzTraP2's Fourier series carried them to a 99×55×45 one. All that took 5085 s on 16 CPUs (AMD EPYC). These are the levels of the 8 bands that come nearest to the Fermi level, in eV from VASP's value of it, at the 120 points where one is nearest.

| k | Band 113 | Band 114 | Band 115 | Band 116 | Band 117 | Band 118 | Band 119 | Band 120 |
| --- | --- | --- | --- | --- | --- | --- | --- | --- |
| (−0.286, 0.5, 0.167) | −0.724 | −0.685 | −0.361 | −0.132 | −0.034 | 0.000 | 0.146 | 0.486 |
| (0.143, 0.125, 0.333) | −0.749 | −0.591 | −0.121 | −0.040 | 0.000 | 0.180 | 0.455 | 0.623 |
| (−0.357, −0.25, 0.333) | −0.790 | −0.779 | −0.545 | −0.366 | −0.284 | 0.000 | 0.559 | 0.776 |
| (−0.071, 0, 0.167) | −0.605 | −0.232 | −0.020 | 0.001 | 0.031 | 0.309 | 0.355 | 0.576 |
| (−0.143, 0.125, 0.167) | −0.559 | −0.533 | −0.235 | 0.001 | 0.025 | 0.287 | 0.597 | 0.675 |
| (0.143, 0, 0.333) | −0.734 | −0.598 | −0.118 | −0.041 | −0.001 | 0.401 | 0.474 | 0.656 |
| (0.214, 0.5, 0.5) | −0.599 | −0.426 | −0.273 | −0.159 | −0.001 | 0.101 | 0.143 | 0.561 |
| (−0.286, 0, 0.167) | −0.736 | −0.685 | −0.149 | −0.092 | −0.002 | 0.509 | 0.520 | 0.745 |
| (0.143, −0.125, 0.333) | −0.737 | −0.600 | −0.123 | −0.049 | −0.002 | 0.109 | 0.529 | 0.779 |
| (−0.214, 0.125, 0) | −0.665 | −0.621 | −0.584 | −0.337 | 0.003 | 0.230 | 0.677 | 0.939 |
| (−0.286, 0.125, 0.167) | −0.733 | −0.684 | −0.152 | −0.097 | 0.003 | 0.353 | 0.476 | 0.524 |
| (−0.429, 0.5, 0.167) | −0.910 | −0.846 | −0.836 | −0.782 | −0.415 | −0.102 | 0.003 | 0.537 |
| (0.143, −0.25, 0.333) | −0.755 | −0.595 | −0.248 | −0.096 | −0.026 | 0.003 | 0.566 | 0.609 |
| (0.071, −0.125, 0.333) | −0.704 | −0.593 | −0.065 | −0.003 | 0.168 | 0.186 | 0.200 | 0.679 |
| (0.357, 0.125, 0) | −0.840 | −0.825 | −0.599 | −0.402 | −0.223 | −0.146 | 0.004 | 0.673 |
| (−0.357, 0.375, 0.167) | −0.855 | −0.795 | −0.547 | −0.463 | −0.011 | 0.004 | 0.105 | 0.286 |
| (−0.357, 0.5, 0.167) | −0.854 | −0.798 | −0.578 | −0.468 | −0.034 | −0.004 | 0.082 | 0.279 |
| (−0.143, −0.375, 0.167) | −0.587 | −0.553 | −0.488 | −0.230 | −0.004 | 0.280 | 0.469 | 0.877 |
| (0.143, 0.25, 0.333) | −0.763 | −0.580 | −0.200 | −0.086 | −0.008 | 0.004 | 0.421 | 0.473 |
| (0.143, −0.375, 0.333) | −0.767 | −0.585 | −0.423 | −0.100 | −0.024 | 0.004 | 0.379 | 0.656 |
| (−0.071, −0.375, 0.333) | −0.508 | −0.458 | −0.454 | −0.004 | 0.033 | 0.107 | 0.184 | 0.335 |
| (0.143, 0.5, 0.5) | −0.585 | −0.279 | −0.261 | −0.179 | −0.004 | 0.039 | 0.181 | 0.201 |
| (0.071, 0.375, 0) | −0.701 | −0.458 | −0.347 | −0.138 | −0.005 | 0.374 | 0.612 | 0.698 |
| (−0.286, 0.375, 0.167) | −0.723 | −0.684 | −0.274 | −0.131 | −0.011 | 0.005 | 0.141 | 0.500 |
| (−0.286, −0.375, 0.167) | −0.729 | −0.686 | −0.313 | −0.126 | −0.012 | −0.005 | 0.239 | 0.483 |
| (−0.357, 0.125, 0.333) | −0.785 | −0.779 | −0.549 | −0.315 | −0.100 | 0.005 | 0.613 | 0.788 |
| (0.143, 0.375, 0.333) | −0.768 | −0.574 | −0.392 | −0.098 | −0.011 | 0.005 | 0.295 | 0.525 |
| (0.143, 0.5, 0.333) | −0.769 | −0.576 | −0.471 | −0.099 | −0.015 | 0.005 | 0.280 | 0.605 |
| (0.071, 0.25, 0.5) | −0.455 | −0.409 | −0.233 | −0.197 | 0.005 | 0.075 | 0.226 | 0.313 |
| (−0.357, 0.25, 0) | −0.837 | −0.823 | −0.632 | −0.446 | −0.340 | −0.157 | 0.006 | 0.454 |
| (−0.286, 0.25, 0.167) | −0.727 | −0.683 | −0.173 | −0.115 | 0.006 | 0.139 | 0.225 | 0.516 |
| (−0.357, −0.25, 0.167) | −0.856 | −0.798 | −0.505 | −0.409 | 0.006 | 0.118 | 0.215 | 0.293 |
| (−0.286, −0.125, 0.167) | −0.737 | −0.686 | −0.154 | −0.097 | −0.006 | 0.397 | 0.506 | 0.551 |
| (−0.071, 0.375, 0.333) | −0.502 | −0.484 | −0.465 | −0.084 | −0.006 | 0.093 | 0.166 | 0.335 |
| (0.214, 0.125, 0) | −0.664 | −0.620 | −0.573 | −0.322 | −0.007 | 0.212 | 0.825 | 0.948 |
| (0.286, 0.5, 0) | −0.857 | −0.739 | −0.487 | −0.400 | −0.390 | 0.007 | 0.124 | 0.438 |
| (−0.429, 0.125, 0.167) | −0.911 | −0.847 | −0.797 | −0.704 | −0.402 | 0.007 | 0.148 | 0.620 |
| (−0.286, −0.25, 0.167) | −0.735 | −0.687 | −0.194 | −0.114 | −0.007 | 0.097 | 0.400 | 0.492 |
| (−0.143, −0.25, 0.167) | −0.558 | −0.498 | −0.403 | −0.237 | 0.007 | 0.285 | 0.636 | 0.772 |
| (−0.357, 0.25, 0.333) | −0.785 | −0.779 | −0.579 | −0.326 | −0.233 | −0.007 | 0.465 | 0.788 |
| (0.143, 0.375, 0.5) | −0.561 | −0.275 | −0.173 | −0.166 | 0.007 | 0.057 | 0.161 | 0.181 |
| (0.071, 0.5, 0) | −0.703 | −0.457 | −0.352 | −0.126 | −0.009 | 0.374 | 0.612 | 0.659 |
| (−0.143, 0, 0.167) | −0.562 | −0.528 | −0.241 | 0.009 | 0.238 | 0.298 | 0.615 | 0.620 |
| (0, 0, 0.333) | −0.492 | −0.434 | −0.196 | 0.009 | 0.207 | 0.274 | 0.300 | 0.586 |
| (−0.143, 0, 0.333) | −0.450 | −0.233 | −0.098 | −0.009 | 0.211 | 0.247 | 0.514 | 0.683 |
| (0, 0.5, 0.333) | −0.594 | −0.554 | −0.379 | −0.104 | 0.009 | 0.077 | 0.273 | 0.305 |
| (−0.143, 0.25, 0.167) | −0.551 | −0.529 | −0.339 | −0.212 | −0.010 | 0.281 | 0.501 | 0.612 |
| (−0.357, −0.375, 0.167) | −0.855 | −0.799 | −0.560 | −0.442 | −0.010 | 0.011 | 0.122 | 0.282 |
| (0.357, −0.125, 0.167) | −0.860 | −0.815 | −0.715 | −0.574 | −0.378 | −0.208 | −0.010 | 0.734 |
| (−0.357, −0.375, 0.333) | −0.790 | −0.779 | −0.577 | −0.466 | −0.300 | −0.010 | 0.432 | 0.772 |
| (−0.357, −0.125, 0.333) | −0.788 | −0.779 | −0.526 | −0.319 | −0.171 | 0.010 | 0.742 | 0.785 |
| (−0.071, 0.375, 0.5) | −0.476 | −0.460 | −0.357 | −0.157 | −0.135 | 0.010 | 0.216 | 0.314 |
| (0.071, 0.25, 0) | −0.645 | −0.461 | −0.341 | −0.149 | −0.011 | 0.373 | 0.635 | 0.694 |
| (0.357, 0, 0.167) | −0.859 | −0.806 | −0.703 | −0.572 | −0.380 | −0.180 | −0.011 | 0.880 |
| (−0.143, −0.125, 0.167) | −0.561 | −0.514 | −0.246 | −0.050 | 0.011 | 0.288 | 0.671 | 0.806 |
| (−0.071, −0.125, 0.167) | −0.605 | −0.264 | −0.217 | −0.011 | 0.034 | 0.353 | 0.376 | 0.724 |
| (−0.071, 0, 0.333) | −0.507 | −0.443 | −0.114 | 0.011 | 0.147 | 0.270 | 0.356 | 0.624 |
| (0.071, −0.375, 0.333) | −0.666 | −0.642 | −0.502 | −0.011 | 0.159 | 0.195 | 0.260 | 0.285 |
| (0.071, 0.5, 0.333) | −0.674 | −0.661 | −0.539 | −0.012 | 0.128 | 0.193 | 0.206 | 0.247 |
| (0.071, −0.25, 0.333) | −0.680 | −0.613 | −0.343 | −0.012 | 0.174 | 0.195 | 0.246 | 0.438 |
| (0, 0.25, 0.5) | −0.485 | −0.453 | −0.341 | −0.278 | −0.012 | 0.069 | 0.302 | 0.361 |
| (0.071, 0.375, 0.333) | −0.695 | −0.658 | −0.472 | −0.013 | 0.152 | 0.171 | 0.194 | 0.212 |
| (−0.143, 0.5, 0.333) | −0.569 | −0.447 | −0.196 | −0.082 | 0.013 | 0.063 | 0.270 | 0.297 |
| (−0.286, −0.25, 0.333) | −0.637 | −0.602 | −0.222 | −0.175 | −0.013 | 0.421 | 0.485 | 0.515 |
| (−0.357, 0, 0.333) | −0.787 | −0.779 | −0.528 | −0.314 | −0.070 | 0.014 | 0.780 | 0.794 |
| (0.071, 0.25, 0.333) | −0.717 | −0.633 | −0.275 | −0.014 | 0.129 | 0.185 | 0.193 | 0.302 |
| (0.071, 0.375, 0.5) | −0.524 | −0.445 | −0.310 | −0.176 | −0.143 | −0.014 | 0.217 | 0.314 |
| (−0.143, 0.375, 0.5) | −0.509 | −0.274 | −0.220 | −0.201 | −0.014 | 0.099 | 0.189 | 0.219 |
| (−0.357, 0.25, 0.167) | −0.856 | −0.793 | −0.503 | −0.425 | 0.015 | 0.057 | 0.220 | 0.299 |
| (−0.357, 0.375, 0.333) | −0.787 | −0.779 | −0.602 | −0.412 | −0.296 | −0.016 | 0.384 | 0.781 |
| (−0.357, 0.375, 0) | −0.843 | −0.825 | −0.676 | −0.479 | −0.355 | −0.165 | −0.017 | 0.297 |
| (0.214, 0.375, 0.167) | −0.754 | −0.710 | −0.512 | −0.405 | −0.372 | −0.017 | 0.660 | 0.761 |
| (−0.357, 0.5, 0.333) | −0.789 | −0.779 | −0.601 | −0.486 | −0.301 | −0.017 | 0.375 | 0.774 |
| (−0.071, 0.125, 0.167) | −0.608 | −0.238 | −0.204 | −0.018 | 0.039 | 0.287 | 0.355 | 0.614 |
| (−0.429, 0.375, 0.167) | −0.912 | −0.847 | −0.829 | −0.768 | −0.412 | −0.091 | 0.018 | 0.548 |
| (0.214, −0.375, 0.167) | −0.759 | −0.713 | −0.524 | −0.393 | −0.391 | −0.018 | 0.711 | 0.735 |
| (−0.214, −0.375, 0.333) | −0.516 | −0.368 | −0.350 | −0.018 | 0.105 | 0.115 | 0.229 | 0.644 |
| (0.357, 0.25, 0) | −0.845 | −0.827 | −0.640 | −0.410 | −0.270 | −0.155 | −0.019 | 0.430 |
| (0.286, 0.5, 0.167) | −0.766 | −0.704 | −0.676 | −0.557 | −0.549 | 0.019 | 0.237 | 0.342 |
| (−0.071, −0.25, 0.167) | −0.611 | −0.573 | −0.203 | −0.019 | 0.039 | 0.353 | 0.485 | 0.578 |
| (−0.357, −0.125, 0.167) | −0.857 | −0.796 | −0.461 | −0.387 | 0.019 | 0.251 | 0.306 | 0.353 |
| (−0.143, 0.125, 0.333) | −0.450 | −0.219 | −0.101 | −0.019 | 0.196 | 0.217 | 0.331 | 0.490 |
| (−0.214, 0.375, 0.333) | −0.513 | −0.361 | −0.279 | −0.019 | 0.092 | 0.134 | 0.169 | 0.565 |
| (−0.143, 0.25, 0.5) | −0.408 | −0.276 | −0.219 | −0.064 | 0.019 | 0.161 | 0.199 | 0.297 |
| (0, 0.375, 0.333) | −0.550 | −0.535 | −0.404 | −0.162 | 0.020 | 0.091 | 0.273 | 0.306 |
| (0.357, 0, 0) | −0.836 | −0.824 | −0.584 | −0.403 | −0.238 | −0.143 | 0.021 | 0.861 |
| (−0.071, 0.375, 0) | −0.702 | −0.458 | −0.354 | −0.123 | −0.021 | 0.375 | 0.626 | 0.643 |
| (−0.143, 0.5, 0.167) | −0.588 | −0.548 | −0.495 | −0.216 | −0.021 | 0.270 | 0.385 | 0.767 |
| (−0.429, −0.25, 0.167) | −0.909 | −0.846 | −0.813 | −0.736 | −0.410 | −0.021 | 0.079 | 0.591 |
| (0.071, 0, 0.333) | −0.723 | −0.591 | −0.021 | 0.130 | 0.179 | 0.189 | 0.239 | 0.616 |
| (0.071, 0.125, 0) | −0.464 | −0.376 | −0.324 | −0.153 | −0.022 | 0.373 | 0.654 | 0.667 |
| (−0.357, 0.125, 0) | −0.835 | −0.824 | −0.597 | −0.415 | −0.295 | −0.147 | 0.022 | 0.693 |
| (−0.214, −0.25, 0.333) | −0.516 | −0.367 | −0.186 | 0.022 | 0.088 | 0.142 | 0.435 | 0.622 |
| (−0.143, 0.375, 0.167) | −0.581 | −0.546 | −0.514 | −0.209 | −0.024 | 0.272 | 0.396 | 0.665 |
| (−0.214, 0.375, 0.5) | −0.545 | −0.419 | −0.276 | −0.142 | 0.024 | 0.083 | 0.216 | 0.582 |
| (0.071, 0, 0.167) | −0.678 | −0.411 | −0.165 | −0.025 | 0.104 | 0.270 | 0.451 | 0.575 |
| (0.071, 0.125, 0.333) | −0.728 | −0.606 | −0.025 | 0.041 | 0.115 | 0.186 | 0.195 | 0.503 |
| (−0.143, 0.375, 0.333) | −0.450 | −0.447 | −0.191 | −0.066 | 0.025 | 0.073 | 0.239 | 0.276 |
| (−0.357, 0.125, 0.167) | −0.857 | −0.793 | −0.467 | −0.393 | 0.026 | 0.151 | 0.311 | 0.408 |
| (0.214, 0.5, 0.167) | −0.765 | −0.710 | −0.549 | −0.422 | −0.383 | −0.026 | 0.658 | 0.724 |
| (−0.429, −0.375, 0.167) | −0.909 | −0.846 | −0.832 | −0.767 | −0.414 | −0.079 | 0.026 | 0.554 |
| (−0.214, 0, 0.167) | −0.616 | −0.520 | −0.295 | −0.027 | 0.145 | 0.579 | 0.682 | 0.820 |
| (−0.214, −0.25, 0.167) | −0.615 | −0.518 | −0.291 | −0.169 | −0.027 | 0.146 | 0.621 | 0.967 |
| (−0.214, −0.125, 0.167) | −0.616 | −0.522 | −0.296 | −0.027 | 0.143 | 0.199 | 0.833 | 0.940 |
| (0.357, 0.125, 0.5) | −0.806 | −0.759 | −0.672 | −0.636 | −0.192 | −0.027 | 0.630 | 0.748 |
| (−0.286, 0.375, 0) | −0.859 | −0.738 | −0.424 | −0.403 | −0.393 | 0.028 | 0.125 | 0.467 |
| (−0.357, 0, 0.167) | −0.857 | −0.794 | −0.450 | −0.381 | 0.028 | 0.245 | 0.314 | 0.482 |
| (−0.214, 0.5, 0.333) | −0.515 | −0.413 | −0.344 | −0.028 | 0.076 | 0.125 | 0.153 | 0.614 |
| (0.071, 0.5, 0.5) | −0.553 | −0.451 | −0.390 | −0.166 | −0.148 | −0.028 | 0.215 | 0.314 |
| (−0.071, 0.25, 0) | −0.643 | −0.461 | −0.350 | −0.129 | −0.030 | 0.375 | 0.618 | 0.672 |
| (−0.214, 0.125, 0.167) | −0.615 | −0.513 | −0.288 | −0.030 | 0.144 | 0.276 | 0.619 | 0.907 |
| (0.214, −0.25, 0.167) | −0.743 | −0.717 | −0.490 | −0.401 | −0.264 | 0.030 | 0.727 | 0.858 |
| (0.357, 0, 0.5) | −0.805 | −0.758 | −0.643 | −0.635 | −0.145 | −0.030 | 0.644 | 0.860 |
| (−0.214, 0.25, 0.167) | −0.614 | −0.504 | −0.280 | −0.092 | −0.031 | 0.145 | 0.427 | 0.911 |
| (−0.071, 0.25, 0.167) | −0.614 | −0.532 | −0.231 | −0.031 | 0.046 | 0.304 | 0.354 | 0.471 |
| (−0.071, 0.5, 0.333) | −0.502 | −0.469 | −0.459 | −0.036 | −0.031 | 0.089 | 0.167 | 0.334 |
| (−0.071, −0.25, 0.333) | −0.469 | −0.446 | −0.406 | −0.031 | 0.069 | 0.148 | 0.302 | 0.364 |
| (0.286, 0.5, 0.5) | −0.653 | −0.603 | −0.537 | −0.405 | 0.031 | 0.174 | 0.364 | 0.438 |
| (0.071, 0, 0) | −0.465 | −0.347 | −0.152 | −0.135 | −0.032 | 0.374 | 0.557 | 0.637 |
| (−0.214, −0.375, 0.167) | −0.613 | −0.508 | −0.412 | −0.282 | −0.032 | 0.145 | 0.429 | 0.989 |

For the density VASP printed:

```
       N       E                     dE             d eps       ncg     rms          rms(c)
DAV:   1    -0.589615425553E+03   -0.58962E+03   -0.44295E+00 14430   0.165E+01    0.451E+00
DAV:   2    -0.590124230015E+03   -0.50880E+00   -0.95149E+00 18304   0.241E+01    0.746E+00
DAV:   3    -0.589365319365E+03    0.75891E+00   -0.21268E+00 16472   0.143E+01    0.280E+00
DAV:   4    -0.589368832467E+03   -0.35131E-02   -0.46062E-01 17456   0.444E+00    0.170E+00
DAV:   5    -0.589370988824E+03   -0.21564E-02   -0.80729E-02 17742   0.227E+00    0.133E+00
DAV:   6    -0.589371698464E+03   -0.70964E-03   -0.75977E-02 16976   0.289E+00    0.102E+00
DAV:   7    -0.589366549954E+03    0.51485E-02   -0.34760E-02 15396   0.190E+00    0.247E-01
DAV:   8    -0.589366621885E+03   -0.71932E-04   -0.74710E-03 19072   0.800E-01    0.145E-01
DAV:   9    -0.589366599455E+03    0.22431E-04   -0.17290E-03 15644   0.434E-01    0.978E-02
DAV:  10    -0.589366633744E+03   -0.34289E-04   -0.42722E-04  8912   0.180E-01    0.592E-02
DAV:  11    -0.589366652833E+03   -0.19089E-04   -0.16056E-04  6652   0.152E-01    0.383E-02
DAV:  12    -0.589366655336E+03   -0.25034E-05   -0.83851E-05  6360   0.105E-01    0.105E-02
DAV:  13    -0.589366655244E+03    0.92608E-07   -0.50246E-05  6292   0.539E-02    0.915E-03
DAV:  14    -0.589366658543E+03   -0.32993E-05   -0.29895E-05  6216   0.453E-02    0.730E-03
DAV:  15    -0.589366660411E+03   -0.18675E-05   -0.20000E-05  6172   0.294E-02
   1 F= -.58936666E+03 E0= -.58934222E+03  d E =-.488737E-01
```

### The Fermi surface

Counting the electrons on the fine mesh at 300 K puts the Fermi level −1 meV from VASP's. The sheets are:

| Band | Share of the zone filled | States per eV and cell | Speed (10⁶ m/s) | Width (eV) |
| --- | --- | --- | --- | --- |
| 115 | 0.998 | 0.152 | 0.28 | 0.90 |
| 116 | 0.931 | 2.40 | 0.31 | 0.94 |
| 117 | 0.643 | 3.37 | 0.44 | 1.13 |
| 118 | 0.348 | 2.16 | 0.50 | 1.32 |
| 119 | 0.081 | 1.15 | 0.61 | 1.20 |

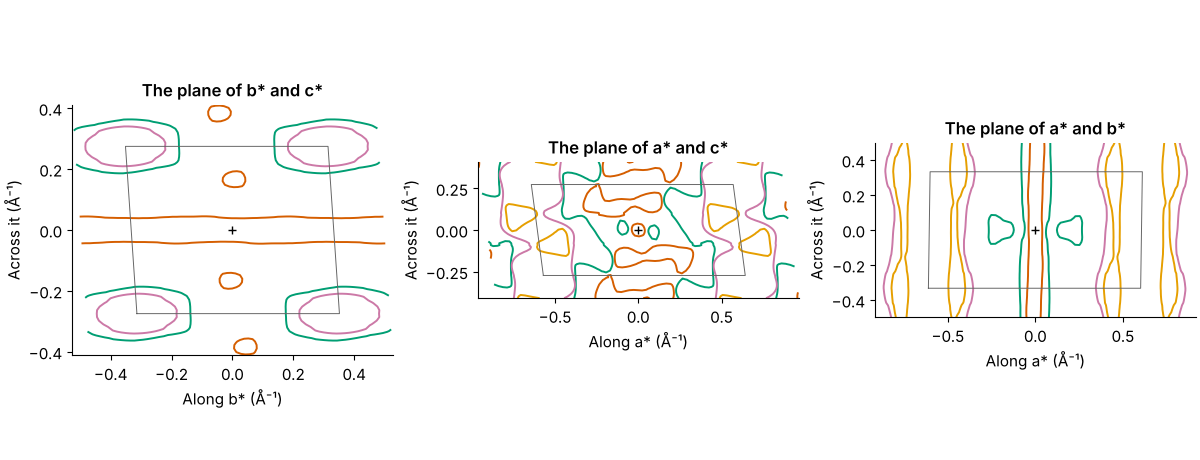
The Fermi surface of Fr3Pd5 (S57), cut by three planes through Γ, which the cross marks. The grey outline is one cell of the reciprocal lattice, whose a*, b* and c* lie along the Cartesian directions (0.99, 0.00, −0.14), (0.01, 1.00, −0.07) and (0.00, 0.01, 1.00). Colours tell the bands apart.

### Conduction

With one time τ between collisions, σ/τ = e² ∑ vv (−∂f/∂E) over a unit volume. At 300 K, in 10¹⁹ S/(m s), it is:

```
   25.910    -0.100     1.144
   -0.100     3.336     1.568
    1.144     1.568    23.365
```

Each principal value gives a plasma energy ħ√(σ/τε₀). With one free path λ instead, σ/λ is the same sum with each term over its speed. In 10¹⁴ S/m² it is:

```
    4.817    -0.028     0.181
   -0.028     0.878     0.288
    0.181     0.288     4.566
```

5 bands cross the Fermi level, with 0.58 states per eV and atom and a root mean square speed of 0.45×10⁶ m/s. The unscreened plasma energies along the principal axes are 1.3, 3.4 and 3.6 eV. The product of the resistivity and the free path is 29×10⁻¹⁶ Ω m², the inverse of the mean σ/λ, which is for grains side by side.

| T (K) | Fermi level (meV) | States per eV and atom | σ/τ (S/(m s)) | σ/τ on the coarser mesh | S (μV/K) | S on the coarser mesh |
| --- | --- | --- | --- | --- | --- | --- |
| 300 | −1 | 0.577 | 1.75×10²⁰ | 8.30×10¹⁹ | +7.6 | +9.4 |
| 600 | 0 | 0.564 | 1.78×10²⁰ | 8.67×10¹⁹ | +10.4 | +13.8 |
| 900 | +1 | 0.555 | 1.81×10²⁰ | 9.03×10¹⁹ | +10.5 | +15.1 |

### Limits

Two bands touch within 0.1 eV of the Fermi level. The Fourier series rounds that crossing, which tends to make the density of states too high and the speeds too low. Spin–orbit coupling, which is strong on Fr, may split bands and reshape the sheets. A mesh twice as coarse, on the same density, changes the mean σ/τ by 53%, and a Fourier series smooths the places where bands cross. Spin–orbit coupling is left out. The time between collisions wasn't calculated, since that needs the coupling to phonons, so no resistivity is predicted. One time for all carriers often gives a metal's Seebeck coefficient the wrong sign.

